# Simulated properties of BaSr2Br3Cl3, polymorph F2

The nominal charges in BaSr2Br3Cl3 are Ba +2, Sr +2, Br -1 and Cl -1. A structure search gave the polymorphs and their orderings their names. “The learned potential” is the interatomic potential of that search. Our DFT code, like VASP, is a plane-wave DFT code. These logs supplement a report on the compound, whose other calculations supply the inputs that aren't derived here.

F2-9, an ordering of polymorph F2, as relaxed in r²SCAN+rVV10 with no U, in fractional coordinates:
P21/m; a 7.941, b 4.657, c 13.792, α 90.0, β 90.3, γ 90.0
Ba 2e 0.264 0.250 0.087
Sr 2e 0.731 0.250 0.584
Sr 2e 0.232 0.750 0.743
Br 2e 0.479 0.750 0.218
Br 2e 0.965 0.750 0.125
Br 2e 0.860 0.750 0.419
Cl 2e 0.348 0.750 0.950
Cl 2e 0.867 0.750 0.699
Cl 2e 0.486 0.750 0.589
Ba has 9 Br/Cl at 3.07–3.43 Å; Sr has 9 Br/Cl at 2.93–3.42 Å.
By those neighbours, the Ba polyhedra share edges and faces with one another and form sheets; the Sr polyhedra share corners, edges and faces with one another and form sheets. All the bonds between cations and anions together form a three-dimensional network.

F2-1, one ordering of polymorph F2, as relaxed in r²SCAN+rVV10 with no U, in fractional coordinates:
P21/m; a 8.017, b 4.578, c 13.878, α 90.0, β 90.4, γ 90.0
Ba 2e 0.728 0.250 0.751
Sr 2e 0.771 0.750 0.415
Sr 2e 0.229 0.750 0.914
Br 2e 0.971 0.250 0.288
Br 2e 0.477 0.250 0.388
Br 2e 0.366 0.250 0.078
Cl 2e 0.855 0.250 0.539
Cl 2e 0.352 0.250 0.791
Cl 2e 0.988 0.250 0.912
Ba has 9 Br/Cl at 3.05–3.40 Å; Sr has 9 Br/Cl at 2.94–3.40 Å.
By those neighbours, the Ba polyhedra share faces with one another and form chains; the Sr polyhedra share edges and faces with one another and form a three-dimensional network. All the bonds between cations and anions together form a three-dimensional network.

A calculation below may use another cell or other axes, or relax the structure again.

## Charges and bonding of BaSr2Br3Cl3 in polymorph F2

Values are weighted means over 2 orderings of this polymorph, ordering F2-9 (P21/m) (71%) and ordering F2-1 (P21/m) (28%), which together stand for 99% of its weight at 300 K. Each one's share includes the orderings that it stands for, which have no DFT of their own.

Bader's analysis divides space at the surfaces across which the electron density has no gradient, so that each nucleus has a basin. The basins were found in the density of all electrons, rebuilt from the projector-augmented waves, with the weights of Yu and Trinkle in critic2. The smooth valence density was then added up in them, since a grid can't resolve the cusps at the nuclei.

### Ordering F2-9 (P21/m)

The cell has 18 atoms, and these vectors in Å, which fix the axes x, y and z and all fractional coordinates: a₁ = (0.0000, -4.6572, 0.0000); a₂ = (-7.9405, 0.0000, -0.0033); a₃ = (0.0787, 0.0000, -13.7919). The density is that of r²SCAN+rVV10 in VASP at 600 eV, on a 5×3×2 mesh of k-points, and is tabulated on a grid of 72×120×200 points.

```
       N       E                     dE             d eps       ncg     rms          rms(c)
DAV:   1    -0.294909436613E+03   -0.29491E+03   -0.39278E+00  2360   0.909E+00    0.145E+01
DAV:   2    -0.294938900650E+03   -0.29464E-01   -0.43292E-01  3518   0.412E+00    0.814E+00
DAV:   3    -0.294922027964E+03    0.16873E-01   -0.66526E-02  2744   0.134E+00    0.445E-01
DAV:   4    -0.294925960312E+03   -0.39323E-02   -0.48971E-02  3130   0.749E-01    0.531E-01
DAV:   5    -0.294925188923E+03    0.77139E-03   -0.18315E-03  2972   0.168E-01    0.341E-01
DAV:   6    -0.294924642327E+03    0.54660E-03   -0.15683E-03  3036   0.120E-01    0.944E-02
DAV:   7    -0.294924611513E+03    0.30814E-04   -0.31955E-04  2954   0.620E-02    0.341E-02
DAV:   8    -0.294924599774E+03    0.11740E-04   -0.52287E-05  2936   0.393E-02    0.253E-02
DAV:   9    -0.294924591576E+03    0.81978E-05   -0.34310E-05  2572   0.341E-02    0.853E-03
DAV:  10    -0.294924597211E+03   -0.56358E-05   -0.60776E-05  2654   0.279E-02    0.142E-02
DAV:  11    -0.294924596773E+03    0.43825E-06   -0.30790E-06  1704   0.119E-02
   1 F= -.29492460E+03 E0= -.29492460E+03  d E =-.103344E-21
```

This is critic2's table, with the atoms in order of atomic number. Volumes are in bohr³, each of 0.14818 Å³. The last column has the valence electrons in each basin, and the columns cp, ncp and mult, which label the sites, aren't used. Nor are Pop and Lap, the sums of the whole density and its Laplacian, which the cusps spoil.

```
* Integrated atomic properties
# Integrable properties 1 to 4
# Id   cp   ncp   Name  Z   mult     Volume            Pop             Lap          electrons
  1    1    1      Cl   17  --   1.87915927E+02  1.93605865E+01 -7.79935420E-02  7.80863183E+00
  2    2    1      Cl   17  --   1.87915927E+02  1.93605865E+01 -7.79935420E-02  7.80863183E+00
  3    3    2      Cl   17  --   1.92565171E+02  2.04688739E+01  6.50637391E-01  7.82403492E+00
  4    4    3      Cl   17  --   1.84280314E+02  1.79898598E+01  8.55352043E-02  7.82078387E+00
  5    5    2      Cl   17  --   1.92565171E+02  2.04688739E+01  6.50637391E-01  7.82403492E+00
  6    6    3      Cl   17  --   1.84280314E+02  1.79898598E+01  8.55352043E-02  7.82078387E+00
  7    7    4      Br   35  --   2.36347286E+02  3.42714153E+01 -1.90829875E-01  7.78728382E+00
  8    8    5      Br   35  --   2.45285210E+02  4.37264017E+01 -1.13285485E-01  7.78982496E+00
  9    9    4      Br   35  --   2.36347286E+02  3.42714153E+01 -1.90829875E-01  7.78728382E+00
  10   10   5      Br   35  --   2.45285210E+02  4.37264017E+01 -1.13285485E-01  7.78982496E+00
  11   11   6      Br   35  --   2.45934436E+02  4.00594827E+01 -4.26001663E-01  7.80442057E+00
  12   12   6      Br   35  --   2.45934436E+02  4.00594827E+01 -4.26001663E-01  7.80442057E+00
  13   13   7      Sr   38  --   1.26970644E+02  3.69037967E+01  1.24922507E-01  8.36813002E+00
  14   14   7      Sr   38  --   1.26970644E+02  3.69037967E+01  1.24922507E-01  8.36813002E+00
  15   15   8      Sr   38  --   1.29078541E+02  3.53653138E+01  1.43608839E-01  8.37474686E+00
  16   16   8      Sr   38  --   1.29078541E+02  3.53653138E+01  1.43608839E-01  8.37474686E+00
  17   17   9      Ba   56  --   1.72572127E+02  5.27355110E+01 -1.96593377E-01  8.42214291E+00
  18   18   9      Ba   56  --   1.72572127E+02  5.27355110E+01 -1.96593377E-01  8.42214291E+00
------------------------------------------------------------------------------------------------
  Sum                            3.44189931E+03  6.01762483E+02  1.13318799E-11  1.44000000E+02
```

critic2 took 4.1 s, reading the grids included, with 16 threads (Intel(R) Xeon(R) Processor @ 2.80GHz).

The basins hold 144.000 of the cell's 144 valence electrons, and fill 510.04 of its 510.04 Å³. An atom's charge is the valence count that the calculation gives it, less the electrons N in its basin. Its radius is that of a sphere of the basin's volume.

| Site | Atoms | Fractional position | Valence | N | Charge (e) | Volume (Å³) | Radius (Å) |
| --- | --- | --- | --- | --- | --- | --- | --- |
| Ba | 2 | 0.250 0.736 0.913 | 10 | 8.422 | +1.578 | 25.57 | 1.83 |
| Sr1 | 2 | 0.250 0.269 0.416 | 10 | 8.368 | +1.632 | 18.82 | 1.65 |
| Sr2 | 2 | 0.750 0.768 0.257 | 10 | 8.375 | +1.625 | 19.13 | 1.66 |
| Br1 | 2 | 0.750 0.521 0.782 | 7 | 7.787 | -0.787 | 35.02 | 2.03 |
| Br2 | 2 | 0.750 0.035 0.875 | 7 | 7.790 | -0.790 | 36.35 | 2.05 |
| Br3 | 2 | 0.750 0.140 0.581 | 7 | 7.804 | -0.804 | 36.44 | 2.06 |
| Cl1 | 2 | 0.750 0.652 0.050 | 7 | 7.809 | -0.809 | 27.85 | 1.88 |
| Cl2 | 2 | 0.750 0.133 0.301 | 7 | 7.824 | -0.824 | 28.54 | 1.90 |
| Cl3 | 2 | 0.750 0.514 0.411 | 7 | 7.821 | -0.821 | 27.31 | 1.87 |

For an error bar the charges were found again in r²SCAN with lighter settings: 500 eV, a 2×2×1 mesh, a grid of 60×96×180 points and no rVV10.

```
* Integrated atomic properties
# Integrable properties 1 to 4
# Id   cp   ncp   Name  Z   mult     Volume            Pop             Lap          electrons
  1    1    1      Cl   17  --   1.88038136E+02  1.77001067E+01  1.64053415E-01  7.80955007E+00
  2    2    1      Cl   17  --   1.88038136E+02  1.77001067E+01  1.64053415E-01  7.80955007E+00
  3    3    2      Cl   17  --   1.92603722E+02  1.92148671E+01  1.47142645E-01  7.82487645E+00
  4    4    3      Cl   17  --   1.84143177E+02  1.84516281E+01  1.38014251E-01  7.82111658E+00
  5    5    2      Cl   17  --   1.92603722E+02  1.92148671E+01  1.47142645E-01  7.82487645E+00
  6    6    3      Cl   17  --   1.84143177E+02  1.84516281E+01  1.38014251E-01  7.82111658E+00
  7    7    4      Br   35  --   2.36454836E+02  4.37867440E+01 -2.23968402E-01  7.79064436E+00
  8    8    5      Br   35  --   2.45064940E+02  3.42132233E+01 -2.78238261E-01  7.79179515E+00
  9    9    4      Br   35  --   2.36454836E+02  4.37867440E+01 -2.23968402E-01  7.79064436E+00
  10   10   5      Br   35  --   2.45064940E+02  3.42132233E+01 -2.78238261E-01  7.79179515E+00
  11   11   6      Br   35  --   2.46100012E+02  3.41714929E+01  9.22134142E-01  7.80794587E+00
  12   12   6      Br   35  --   2.46100012E+02  3.41714929E+01  9.22134142E-01  7.80794587E+00
  13   13   7      Sr   38  --   1.26933401E+02  4.32543621E+01 -9.75946215E-01  8.36494637E+00
  14   14   7      Sr   38  --   1.26933401E+02  4.32543621E+01 -9.75946214E-01  8.36494637E+00
  15   15   8      Sr   38  --   1.29105838E+02  3.51852288E+01 -1.56966246E-01  8.37156648E+00
  16   16   8      Sr   38  --   1.29105838E+02  3.51852288E+01 -1.56966246E-01  8.37156648E+00
  17   17   9      Ba   56  --   1.72505594E+02  5.19612438E+01  2.63774671E-01  8.41755742E+00
  18   18   9      Ba   56  --   1.72505594E+02  5.19612438E+01  2.63774671E-01  8.41755742E+00
------------------------------------------------------------------------------------------------
  Sum                            3.44189931E+03  5.95877793E+02 -6.77863321E-12  1.43999997E+02
```

critic2 took 1.5 s, reading the grids included, with 16 threads (Intel(R) Xeon(R) Processor).

Then they were found with those settings in the hybrid HSE06.

```
       N       E                     dE             d eps       ncg     rms          rms(c)
DAV:   1    -0.109600581052E+03   -0.10960E+03   -0.27014E+00   960   0.694E+00    0.465E+00
DAV:   2    -0.109623865080E+03   -0.23284E-01   -0.15351E-01  1230   0.187E+00    0.771E+00
DAV:   3    -0.109623941517E+03   -0.76437E-04   -0.48693E-03  1395   0.238E-01    0.664E+00
DAV:   4    -0.109623695489E+03    0.24603E-03   -0.18641E-03  1155   0.131E-01    0.519E+00
DAV:   5    -0.109623807665E+03   -0.11218E-03   -0.60481E-04   870   0.973E-02    0.391E+00
DAV:   6    -0.109623950104E+03   -0.14244E-03   -0.24527E-04   735   0.117E-01    0.294E+00
DAV:   7    -0.109624058691E+03   -0.10859E-03   -0.21522E-04   780   0.115E-01    0.221E+00
DAV:   8    -0.109624142854E+03   -0.84163E-04   -0.17689E-04   690   0.121E-01    0.166E+00
DAV:   9    -0.109624204578E+03   -0.61724E-04   -0.14102E-04   645   0.105E-01    0.124E+00
DAV:  10    -0.109624248591E+03   -0.44013E-04   -0.10160E-04   645   0.976E-02    0.934E-01
DAV:  11    -0.109624278403E+03   -0.29812E-04   -0.71910E-05   615   0.805E-02    0.701E-01
DAV:  12    -0.109624299716E+03   -0.21313E-04   -0.49004E-05   600   0.707E-02    0.526E-01
DAV:  13    -0.109624314161E+03   -0.14444E-04   -0.33589E-05   585   0.576E-02    0.394E-01
DAV:  14    -0.109624324138E+03   -0.99768E-05   -0.23037E-05   600   0.494E-02
   1 F= -.10962432E+03 E0= -.10962432E+03  d E =-.137248E-31
```

```
* Integrated atomic properties
# Integrable properties 1 to 4
# Id   cp   ncp   Name  Z   mult     Volume            Pop             Lap          electrons
  1    1    1      Cl   17  --   1.88135234E+02  1.77029819E+01  1.47998932E-01  7.81289867E+00
  2    2    1      Cl   17  --   1.88135225E+02  1.77029826E+01  1.47999462E-01  7.81289774E+00
  3    3    2      Cl   17  --   1.92527241E+02  1.92167020E+01  1.30323524E-01  7.82650548E+00
  4    4    3      Cl   17  --   1.84070332E+02  1.84533475E+01  1.18035943E-01  7.82222149E+00
  5    5    2      Cl   17  --   1.92527151E+02  1.92167022E+01  1.30311770E-01  7.82650434E+00
  6    6    3      Cl   17  --   1.84070247E+02  1.84533465E+01  1.18030478E-01  7.82221776E+00
  7    7    4      Br   35  --   2.36720822E+02  4.37880854E+01 -2.12110637E-01  7.79195617E+00
  8    8    5      Br   35  --   2.45379399E+02  3.42148820E+01 -2.78811112E-01  7.79400287E+00
  9    9    4      Br   35  --   2.36720822E+02  4.37880845E+01 -2.12162392E-01  7.79195783E+00
  10   10   5      Br   35  --   2.45379351E+02  3.42148809E+01 -2.78754941E-01  7.79400325E+00
  11   11   6      Br   35  --   2.46235623E+02  3.41726416E+01  1.01130732E+00  7.80826628E+00
  12   12   6      Br   35  --   2.46235622E+02  3.41726446E+01  1.01133061E+00  7.80826428E+00
  13   13   7      Sr   38  --   1.26883471E+02  4.32521911E+01 -1.04343351E+00  8.36261138E+00
  14   14   7      Sr   38  --   1.26883541E+02  4.32521928E+01 -1.04341951E+00  8.36261424E+00
  15   15   8      Sr   38  --   1.29034820E+02  3.51832288E+01 -1.39679084E-01  8.36970549E+00
  16   16   8      Sr   38  --   1.29034852E+02  3.51832268E+01 -1.39670188E-01  8.36970656E+00
  17   17   9      Ba   56  --   1.71962799E+02  5.19548033E+01  2.66350428E-01  8.41183265E+00
  18   18   9      Ba   56  --   1.71962760E+02  5.19548030E+01  2.66352906E-01  8.41183099E+00
------------------------------------------------------------------------------------------------
  Sum                            3.44189931E+03  5.95877728E+02 -9.73249259E-12  1.43999997E+02
```

The error bar is the root of the sum of the squares of the two changes in each element's mean. It covers the settings and the choice between these two functionals, and not the choice of how to divide space.

| Element | First run (e) | Lighter settings (e) | HSE06 (e) | ± |
| --- | --- | --- | --- | --- |
| Ba | +1.578 | +1.582 | +1.588 | 0.007 |
| Sr | +1.629 | +1.632 | +1.634 | 0.004 |
| Br | -0.794 | -0.797 | -0.798 | 0.003 |
| Cl | -0.818 | -0.819 | -0.821 | 0.002 |

Hirshfeld's rule divides space otherwise. It shares the density at each point among the atoms in proportion to their free, neutral densities, and usually gives smaller charges. Here it was applied to the smooth valence density of the first run.

```
* Integrated atomic properties
# Integrable properties 1 to 4
# Id   cp   ncp   Name  Z   mult     Volume            Pop             Lap          electrons
  1    1    1      Cl   17  --   1.39455887E+02  1.87168613E+01 -1.61466925E+00  7.17097864E+00
  2    2    1      Cl   17  --   1.39455887E+02  1.87168613E+01 -1.61466925E+00  7.17097864E+00
  3    3    2      Cl   17  --   1.41362824E+02  1.98136587E+01 -1.61484426E+00  7.17451979E+00
  4    4    3      Cl   17  --   1.37492826E+02  1.73373522E+01 -1.55597293E+00  7.17403366E+00
  5    5    2      Cl   17  --   1.41362824E+02  1.98136587E+01 -1.61484426E+00  7.17451979E+00
  6    6    3      Cl   17  --   1.37492826E+02  1.73373522E+01 -1.55597293E+00  7.17403366E+00
  7    7    4      Br   35  --   1.75535589E+02  3.35792900E+01 -1.51603165E+00  7.11310958E+00
  8    8    5      Br   35  --   1.79908198E+02  4.30368431E+01 -1.53382083E+00  7.11776806E+00
  9    9    4      Br   35  --   1.75535589E+02  3.35792900E+01 -1.51603165E+00  7.11310958E+00
  10   10   5      Br   35  --   1.79908198E+02  4.30368431E+01 -1.53382083E+00  7.11776806E+00
  11   11   6      Br   35  --   1.80822791E+02  3.93684664E+01 -1.48067486E+00  7.12901559E+00
  12   12   6      Br   35  --   1.80822791E+02  3.93684664E+01 -1.48067486E+00  7.12901559E+00
  13   13   7      Sr   38  --   2.39001221E+02  3.82565898E+01  3.11466968E+00  9.70077562E+00
  14   14   7      Sr   38  --   2.39001221E+02  3.82565898E+01  3.11466968E+00  9.70077562E+00
  15   15   8      Sr   38  --   2.41162091E+02  3.66931247E+01  2.94740347E+00  9.67928999E+00
  16   16   8      Sr   38  --   2.41162091E+02  3.66931247E+01  2.94740347E+00  9.67928999E+00
  17   17   9      Ba   56  --   2.86208230E+02  5.40790552E+01  3.25394063E+00  9.74050882E+00
  18   18   9      Ba   56  --   2.86208230E+02  5.40790552E+01  3.25394063E+00  9.74050882E+00
------------------------------------------------------------------------------------------------
  Sum                            3.44189931E+03  6.01762483E+02  3.59615893E-10  1.44000000E+02
```

critic2 took 13.4 s, reading the grids included, with 16 threads (Intel(R) Xeon(R) Processor @ 2.80GHz).

| Element | Valence | Mean N | Hirshfeld charge (e) | Bader charge (e) |
| --- | --- | --- | --- | --- |
| Ba | 10 | 9.741 | +0.259 | +1.578 |
| Sr | 10 | 9.690 | +0.310 | +1.629 |
| Br | 7 | 7.120 | -0.120 | -0.794 |
| Cl | 7 | 7.173 | -0.173 | -0.818 |

The nominal charges are oxidation states that were assumed with the composition, and not calculated, so they need not be this structure's. Against them the mean Bader charges are Ba +1.58 for +2 (79%), Sr +1.63 for +2 (81%), Br -0.79 for -1 (79%) and Cl -0.82 for -1 (82%).

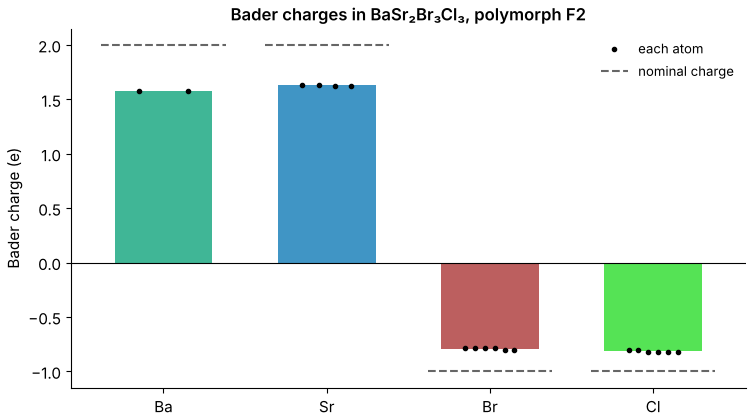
Ordering F2-9 (P21/m). The Bader charge of each atom (dots) and each element's mean (bars), with the assumed nominal charges (dashed).

Neighbours are pairs with no third atom in the sphere that they span, and within 1.2 times either atom's nearest distance, with each distance scaled by the two covalent radii. A contact with under a fifth of the density of the densest one between the same elements is left out, as is one whose line dips twice. Along each pair's straight line the density of all electrons was interpolated, and its least value found. That lies close to the bond critical point of an unbent bond. It is low where closed shells touch, and higher where electrons are shared. Its place divides the distance into two radii.

| Pair | Distance (Å) | In the cell | Least density (e/Å³) | First radius (Å) | Second radius (Å) |
| --- | --- | --- | --- | --- | --- |
| Ba–Cl1 | 3.072 | 4 | 0.165 | 1.54 | 1.54 |
| Ba–Cl1 | 3.123 | 2 | 0.148 | 1.56 | 1.56 |
| Ba–Cl2 | 3.134 | 2 | 0.146 | 1.57 | 1.57 |
| Sr2–Cl3 | 2.932 | 2 | 0.163 | 1.41 | 1.52 |
| Sr1–Cl3 | 2.943 | 2 | 0.158 | 1.41 | 1.53 |
| Sr2–Cl2 | 2.960 | 2 | 0.154 | 1.42 | 1.54 |
| Sr2–Cl1 | 2.996 | 2 | 0.140 | 1.44 | 1.56 |
| Sr1–Cl2 | 3.017 | 4 | 0.134 | 1.45 | 1.57 |
| Sr1–Cl3 | 3.033 | 4 | 0.129 | 1.46 | 1.58 |
| Ba–Br2 | 3.368 | 4 | 0.111 | 1.65 | 1.72 |
| Ba–Br1 | 3.406 | 4 | 0.102 | 1.67 | 1.74 |
| Ba–Br2 | 3.428 | 2 | 0.099 | 1.68 | 1.75 |
| Sr1–Br1 | 3.210 | 2 | 0.111 | 1.48 | 1.73 |
| Sr1–Br3 | 3.251 | 2 | 0.103 | 1.50 | 1.76 |
| Sr2–Br3 | 3.306 | 4 | 0.091 | 1.52 | 1.79 |
| Sr2–Br1 | 3.307 | 4 | 0.089 | 1.52 | 1.79 |
| Sr2–Br2 | 3.353 | 4 | 0.081 | 1.54 | 1.81 |
| Sr1–Br3 | 3.416 | 4 | 0.071 | 1.57 | 1.84 |

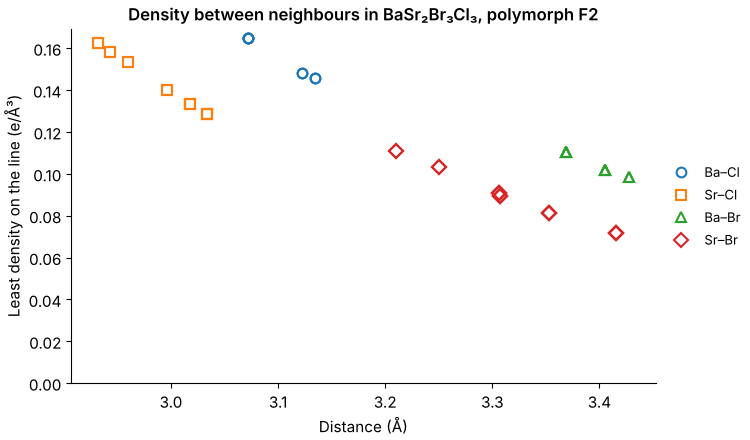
Ordering F2-9 (P21/m). The least electron density on the straight line between each pair of neighbours, against their distance.

This is the density in e/Å³ along the densest contact of each pair of elements, against the share of the way from the first atom to the second.

| Share | Ba–Cl, 3.07 Å | Sr–Cl, 2.93 Å | Ba–Br, 3.37 Å | Sr–Br, 3.21 Å |
| --- | --- | --- | --- | --- |
| 0.15 | 15.3 | 7.96 | 9.95 | 5.64 |
| 0.20 | 4.02 | 3.34 | 2.85 | 2.73 |
| 0.25 | 1.9 | 1.92 | 1.48 | 1.43 |
| 0.30 | 1.1 | 1 | 0.803 | 0.673 |
| 0.35 | 0.616 | 0.498 | 0.41 | 0.306 |
| 0.40 | 0.339 | 0.26 | 0.211 | 0.157 |
| 0.45 | 0.205 | 0.172 | 0.128 | 0.112 |
| 0.50 | 0.165 | 0.169 | 0.111 | 0.123 |
| 0.55 | 0.191 | 0.225 | 0.142 | 0.176 |
| 0.60 | 0.282 | 0.344 | 0.22 | 0.277 |
| 0.65 | 0.462 | 0.556 | 0.366 | 0.452 |
| 0.70 | 0.774 | 0.899 | 0.621 | 0.741 |
| 0.75 | 1.25 | 1.39 | 1.03 | 1.18 |
| 0.80 | 1.82 | 1.92 | 1.74 | 2 |
| 0.85 | 2.63 | 2.96 | 4.9 | 6.18 |

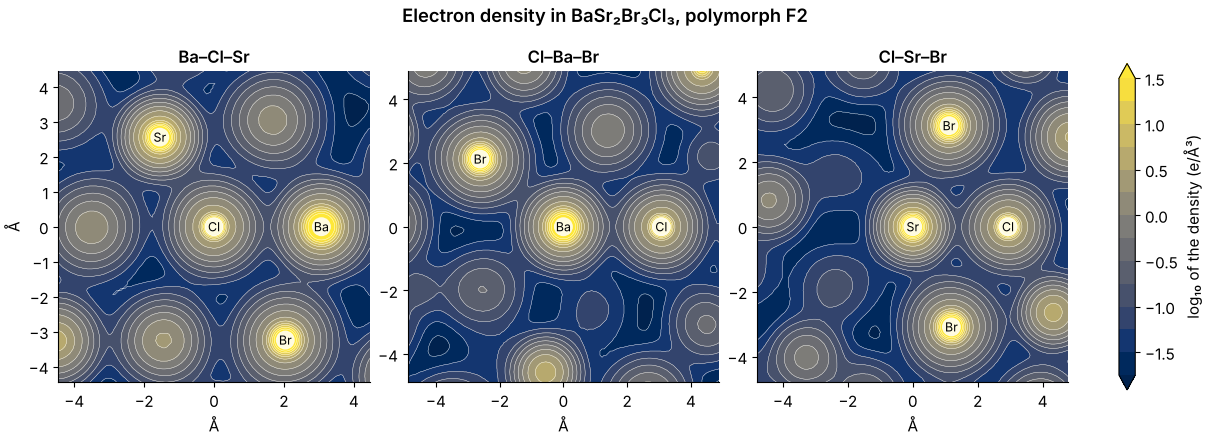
Ordering F2-9 (P21/m). The density of all electrons in planes through Ba–Cl–Sr, Cl–Ba–Br and Cl–Sr–Br, with contours a quarter of a decade apart. Atoms within 0.35 Å of a plane are labelled.

The electron localisation function, ELF, is near 1 where electrons pair, 0.5 in a uniform gas, and near 0 between closed shells. It was found from the smooth valence orbitals on a grid of 28×48×84 points, so it is only qualitative near a nucleus, and means nothing inside the cores. These are its values along the same lines.

| Share | Ba–Cl | Sr–Cl | Ba–Br | Sr–Br |
| --- | --- | --- | --- | --- |
| 0.25 | 0.90 | 0.88 | 0.91 | 0.88 |
| 0.30 | 0.89 | 0.83 | 0.87 | 0.78 |
| 0.35 | 0.80 | 0.59 | 0.73 | 0.44 |
| 0.40 | 0.50 | 0.21 | 0.35 | 0.11 |
| 0.45 | 0.17 | 0.07 | 0.09 | 0.05 |
| 0.50 | 0.10 | 0.12 | 0.08 | 0.18 |
| 0.55 | 0.23 | 0.43 | 0.29 | 0.55 |
| 0.60 | 0.58 | 0.74 | 0.65 | 0.80 |
| 0.65 | 0.81 | 0.85 | 0.81 | 0.87 |
| 0.70 | 0.87 | 0.88 | 0.87 | 0.89 |
| 0.75 | 0.89 | 0.89 | 0.88 | 0.90 |

| Pair | Mean ELF where the density is least |
| --- | --- |
| Ba–Cl | 0.09 |
| Sr–Cl | 0.07 |
| Ba–Br | 0.07 |
| Sr–Br | 0.05 |

Its maxima above 0.6 that lie over 0.45 Å from every nucleus mark bonding pairs, lone pairs, or the closed outer shell of an anion or a cation. One this close to a heavy atom can lie inside its core. In a void with almost no density the function is unreliable. Those over 0.5 Å beyond the nearest atom's covalent radius aren't listed. This is the highest beside each site.

| Nearest site | ELF | Fractional position | Distance (Å) | Next nearest | Its distance (Å) |
| --- | --- | --- | --- | --- | --- |
| Ba | 0.91 | 0.250 0.688 0.964 | 0.80 | Cl1 | 2.63 |
| Br1 | 0.90 | 0.250 0.438 0.274 | 0.84 | Sr1 | 2.38 |
| Br2 | 0.90 | 0.750 0.083 0.929 | 0.83 | Ba | 2.60 |
| Br3 | 0.90 | 0.250 0.979 0.417 | 0.95 | Sr1 | 2.30 |
| Sr1 | 0.89 | 0.750 0.771 0.631 | 0.72 | Cl2 | 2.62 |
| Sr2 | 0.89 | 0.750 0.688 0.238 | 0.69 | Cl1 | 2.61 |
| Cl3 | 0.89 | 0.107 0.542 0.595 | 0.80 | Sr1 | 2.25 |
| Cl2 | 0.89 | 0.607 0.167 0.321 | 0.77 | Sr1 | 2.26 |
| Cl1 | 0.89 | 0.750 0.708 0.095 | 0.77 | Sr2 | 2.28 |

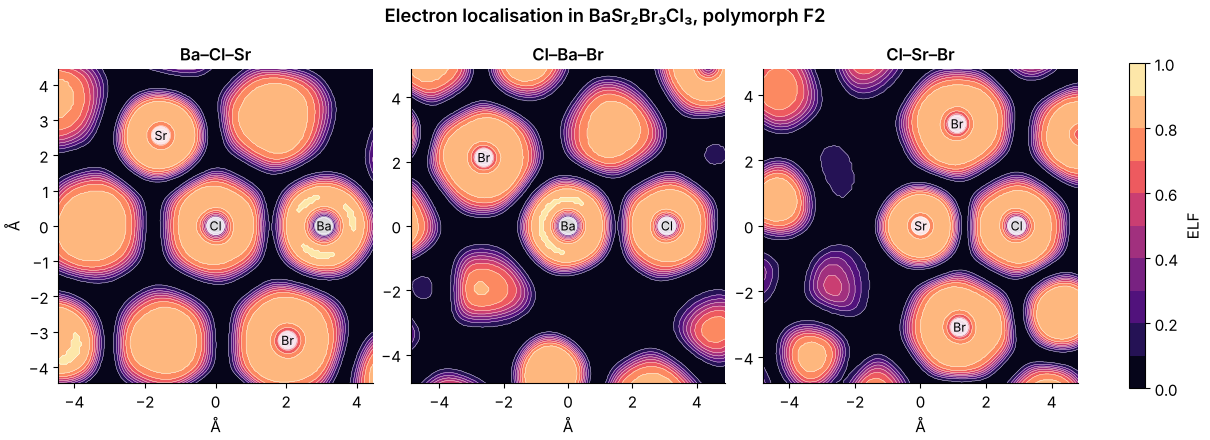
Ordering F2-9 (P21/m). The electron localisation function of the valence electrons in planes through Ba–Cl–Sr, Cl–Ba–Br and Cl–Sr–Br. Atoms within 0.35 Å of a plane are labelled, and values inside their cores mean nothing. Any specks or ragged edges where the density is low are numerical noise.

VASP averages an electron's electrostatic energy in the smooth density over a small sphere round each nucleus. Between atoms of one element, a lower energy tends to bind the core electrons more tightly. It isn't a core level, which also feels exchange and correlation, and the true shape of the atom's own shells inside its sphere. So calculated core levels can split by more or less. These are VASP's values in eV, with the atoms in order of atomic number.

```
 average (electrostatic) potential at core
       1-150.0309       2-150.0309       3-150.0067       4-149.8765       5-150.0067
       6-149.8765       7 -66.6265       8 -66.6835       9 -66.6265      10 -66.6835
      11 -66.5193      12 -66.5193      13 -62.2857      14 -62.2857      15 -62.6112
      16 -62.6112      17 -89.0930      18 -89.0930
```

| Site | Energy at the core (eV) | Below the element's mean (eV) | Madelung potential of the Bader charges (V) | Of the nominal charges (V) |
| --- | --- | --- | --- | --- |
| Ba | -89.093 | 0.00 | -11.55 | -14.48 |
| Sr1 | -62.286 | -0.16 | -12.82 | -15.79 |
| Sr2 | -62.611 | +0.16 | -12.16 | -15.04 |
| Br1 | -66.626 | +0.02 | +5.96 | +7.56 |
| Br2 | -66.683 | +0.07 | +6.13 | +7.81 |
| Br3 | -66.519 | -0.09 | +5.95 | +7.29 |
| Cl1 | -150.031 | +0.06 | +6.67 | +8.39 |
| Cl2 | -150.007 | +0.04 | +6.91 | +8.39 |
| Cl3 | -149.876 | -0.09 | +6.66 | +8.03 |

The Madelung potentials are Ewald sums over point charges at the other nuclei. A higher one binds electrons more tightly, but it leaves out the atom's own charge and the shapes of its neighbours, so it need not follow small shifts. Their energy, E = ½ Σ qV, is -4.99 eV per atom with the Bader charges and -7.67 with the nominal ones.

### Ordering F2-1 (P21/m)

The cell has 18 atoms, and these vectors in Å, which fix the axes x, y and z and all fractional coordinates: a₁ = (0.0000, -4.5776, 0.0000); a₂ = (-8.0166, 0.0000, 0.0004); a₃ = (0.0924, 0.0000, -13.8782). The density is that of r²SCAN+rVV10 in VASP at 600 eV, on a 5×3×2 mesh of k-points, and is tabulated on a grid of 72×120×200 points.

```
       N       E                     dE             d eps       ncg     rms          rms(c)
DAV:   1    -0.294965838386E+03   -0.29497E+03   -0.39230E+00  2236   0.902E+00    0.164E+01
DAV:   2    -0.294986783093E+03   -0.20945E-01   -0.26226E-01  3648   0.369E+00    0.957E+00
DAV:   3    -0.294980878158E+03    0.59049E-02   -0.79040E-02  2744   0.105E+00    0.103E+00
DAV:   4    -0.294980916882E+03   -0.38724E-04   -0.18459E-02  2928   0.598E-01    0.684E-01
DAV:   5    -0.294980925426E+03   -0.85439E-05   -0.13136E-03  3114   0.158E-01    0.141E-01
DAV:   6    -0.294980903143E+03    0.22283E-04   -0.17593E-04  3112   0.509E-02    0.339E-02
DAV:   7    -0.294980901199E+03    0.19446E-05   -0.42957E-05  2810   0.275E-02
   1 F= -.29498090E+03 E0= -.29498090E+03  d E =-.573568E-31
```

This is critic2's table, with the atoms in order of atomic number. Volumes are in bohr³, each of 0.14818 Å³. The last column has the valence electrons in each basin, and the columns cp, ncp and mult, which label the sites, aren't used. Nor are Pop and Lap, the sums of the whole density and its Laplacian, which the cusps spoil.

```
* Integrated atomic properties
# Integrable properties 1 to 4
# Id   cp   ncp   Name  Z   mult     Volume            Pop             Lap          electrons
  1    1    1      Cl   17  --   1.86330040E+02  1.78532664E+01 -3.36950238E-01  7.81747760E+00
  2    2    1      Cl   17  --   1.86330040E+02  1.78532664E+01 -3.36950238E-01  7.81747760E+00
  3    3    2      Cl   17  --   1.94089630E+02  1.79518916E+01 -1.85887845E-01  7.82337954E+00
  4    4    3      Cl   17  --   1.83718773E+02  1.73415762E+01  7.98590167E-03  7.81193686E+00
  5    5    2      Cl   17  --   1.94089630E+02  1.79518916E+01 -1.85887845E-01  7.82337954E+00
  6    6    3      Cl   17  --   1.83718773E+02  1.73415762E+01  7.98590163E-03  7.81193686E+00
  7    7    4      Br   35  --   2.34123502E+02  3.43362030E+01  7.73923819E-03  7.78399571E+00
  8    8    5      Br   35  --   2.46011044E+02  3.47038306E+01  1.08875094E-02  7.79498890E+00
  9    9    4      Br   35  --   2.34123502E+02  3.43362030E+01  7.73923819E-03  7.78399571E+00
  10   10   5      Br   35  --   2.46011044E+02  3.47038306E+01  1.08875094E-02  7.79498890E+00
  11   11   6      Br   35  --   2.46099587E+02  3.47327147E+01 -9.24604863E-03  7.79400252E+00
  12   12   6      Br   35  --   2.46099587E+02  3.47327147E+01 -9.24604864E-03  7.79400252E+00
  13   13   7      Sr   38  --   1.27953712E+02  3.54630475E+01  2.24272005E-01  8.37114614E+00
  14   14   7      Sr   38  --   1.27953712E+02  3.54630475E+01  2.24272005E-01  8.37114614E+00
  15   15   8      Sr   38  --   1.26359582E+02  3.53422294E+01 -2.64620526E-02  8.37022693E+00
  16   16   8      Sr   38  --   1.26359582E+02  3.53422294E+01 -2.64620526E-02  8.37022693E+00
  17   17   9      Ba   56  --   1.73721120E+02  5.36339882E+01  3.07661531E-01  8.43284450E+00
  18   18   9      Ba   56  --   1.73721120E+02  5.36339882E+01  3.07661531E-01  8.43284450E+00
------------------------------------------------------------------------------------------------
  Sum                            3.43681398E+03  5.62717495E+02 -9.77018466E-12  1.43999997E+02
```

critic2 took 3.2 s, reading the grids included, with 16 threads (AMD EPYC).

The basins hold 144.000 of the cell's 144 valence electrons, and fill 509.28 of its 509.28 Å³. An atom's charge is the valence count that the calculation gives it, less the electrons N in its basin. Its radius is that of a sphere of the basin's volume.

| Site | Atoms | Fractional position | Valence | N | Charge (e) | Volume (Å³) | Radius (Å) |
| --- | --- | --- | --- | --- | --- | --- | --- |
| Ba | 2 | 0.250 0.272 0.249 | 10 | 8.433 | +1.567 | 25.74 | 1.83 |
| Sr1 | 2 | 0.750 0.229 0.585 | 10 | 8.371 | +1.629 | 18.96 | 1.65 |
| Sr2 | 2 | 0.750 0.771 0.086 | 10 | 8.370 | +1.630 | 18.72 | 1.65 |
| Br1 | 2 | 0.250 0.029 0.712 | 7 | 7.784 | -0.784 | 34.69 | 2.02 |
| Br2 | 2 | 0.250 0.523 0.612 | 7 | 7.795 | -0.795 | 36.46 | 2.06 |
| Br3 | 2 | 0.250 0.634 0.922 | 7 | 7.794 | -0.794 | 36.47 | 2.06 |
| Cl1 | 2 | 0.250 0.145 0.461 | 7 | 7.817 | -0.817 | 27.61 | 1.87 |
| Cl2 | 2 | 0.250 0.648 0.209 | 7 | 7.823 | -0.823 | 28.76 | 1.90 |
| Cl3 | 2 | 0.250 0.012 0.088 | 7 | 7.812 | -0.812 | 27.22 | 1.87 |

For an error bar the charges were found again in r²SCAN with lighter settings: 500 eV, a 2×2×1 mesh, a grid of 54×96×180 points and no rVV10.

```
* Integrated atomic properties
# Integrable properties 1 to 4
# Id   cp   ncp   Name  Z   mult     Volume            Pop             Lap          electrons
  1    1    1      Cl   17  --   1.86593457E+02  1.75788972E+01 -2.38768384E-01  7.81902330E+00
  2    2    1      Cl   17  --   1.86593457E+02  1.75788972E+01 -2.38768384E-01  7.81902330E+00
  3    3    2      Cl   17  --   1.94325231E+02  1.70086207E+01  1.28484805E-01  7.82451955E+00
  4    4    3      Cl   17  --   1.83756215E+02  1.73026393E+01 -1.81240007E-02  7.81248827E+00
  5    5    2      Cl   17  --   1.94325231E+02  1.70086207E+01  1.28484805E-01  7.82451955E+00
  6    6    3      Cl   17  --   1.83756215E+02  1.73026393E+01 -1.81240007E-02  7.81248827E+00
  7    7    4      Br   35  --   2.33995697E+02  3.42687987E+01 -1.01775116E-01  7.78623477E+00
  8    8    5      Br   35  --   2.45781686E+02  3.42115816E+01 -2.35512651E-02  7.79712506E+00
  9    9    4      Br   35  --   2.33995697E+02  3.42687987E+01 -1.01775116E-01  7.78623477E+00
  10   10   5      Br   35  --   2.45781686E+02  3.42115816E+01 -2.35512650E-02  7.79712506E+00
  11   11   6      Br   35  --   2.46127369E+02  3.43473945E+01 -2.44570399E-01  7.79675918E+00
  12   12   6      Br   35  --   2.46127369E+02  3.43473945E+01 -2.44570399E-01  7.79675918E+00
  13   13   7      Sr   38  --   1.27759232E+02  3.47483246E+01  2.72331474E-01  8.36746536E+00
  14   14   7      Sr   38  --   1.27759232E+02  3.47483246E+01  2.72331474E-01  8.36746536E+00
  15   15   8      Sr   38  --   1.26167186E+02  3.47044251E+01  4.73734036E-02  8.36674368E+00
  16   16   8      Sr   38  --   1.26167186E+02  3.47044251E+01  4.73734036E-02  8.36674368E+00
  17   17   9      Ba   56  --   1.73900919E+02  5.27648129E+01  1.78599481E-01  8.42963988E+00
  18   18   9      Ba   56  --   1.73900919E+02  5.27648129E+01  1.78599481E-01  8.42963988E+00
------------------------------------------------------------------------------------------------
  Sum                            3.43681398E+03  5.53870989E+02 -9.49706980E-12  1.43999998E+02
```

critic2 took 1.9 s, reading the grids included, with 16 threads (Intel(R) Xeon(R) Processor).

Then they were found with those settings in the hybrid HSE06.

```
       N       E                     dE             d eps       ncg     rms          rms(c)
DAV:   1    -0.109632377247E+03   -0.10963E+03   -0.27019E+00   990   0.694E+00    0.495E+00
DAV:   2    -0.109655872790E+03   -0.23496E-01   -0.15582E-01  1260   0.194E+00    0.773E+00
DAV:   3    -0.109655783895E+03    0.88895E-04   -0.43987E-03  1380   0.222E-01    0.664E+00
DAV:   4    -0.109655538505E+03    0.24539E-03   -0.20071E-03  1170   0.135E-01    0.518E+00
DAV:   5    -0.109655667725E+03   -0.12922E-03   -0.58704E-04   795   0.902E-02    0.390E+00
DAV:   6    -0.109655811625E+03   -0.14390E-03   -0.21594E-04   765   0.120E-01    0.293E+00
DAV:   7    -0.109655921842E+03   -0.11022E-03   -0.21422E-04   750   0.112E-01    0.220E+00
DAV:   8    -0.109656008071E+03   -0.86229E-04   -0.17603E-04   720   0.124E-01    0.165E+00
DAV:   9    -0.109656071002E+03   -0.62931E-04   -0.14137E-04   735   0.102E-01    0.124E+00
DAV:  10    -0.109656116149E+03   -0.45147E-04   -0.10052E-04   645   0.989E-02    0.930E-01
DAV:  11    -0.109656147103E+03   -0.30953E-04   -0.70495E-05   645   0.778E-02    0.697E-01
DAV:  12    -0.109656168385E+03   -0.21283E-04   -0.46661E-05   600   0.706E-02    0.522E-01
DAV:  13    -0.109656183143E+03   -0.14758E-04   -0.31169E-05   600   0.546E-02    0.391E-01
DAV:  14    -0.109656193327E+03   -0.10183E-04   -0.20570E-05   585   0.483E-02
   1 F= -.10965619E+03 E0= -.10965619E+03  d E =-.251455E-36
```

```
* Integrated atomic properties
# Integrable properties 1 to 4
# Id   cp   ncp   Name  Z   mult     Volume            Pop             Lap          electrons
  1    1    1      Cl   17  --   1.86558903E+02  1.75808779E+01 -2.17899606E-01  7.82108011E+00
  2    2    1      Cl   17  --   1.86558805E+02  1.75808770E+01 -2.17900577E-01  7.82107713E+00
  3    3    2      Cl   17  --   1.94266647E+02  1.70105890E+01  1.40741085E-01  7.82647525E+00
  4    4    3      Cl   17  --   1.83737598E+02  1.73048036E+01 -1.16598313E-02  7.81447174E+00
  5    5    2      Cl   17  --   1.94266632E+02  1.70105892E+01  1.40740939E-01  7.82647245E+00
  6    6    3      Cl   17  --   1.83737584E+02  1.73048045E+01 -1.16578908E-02  7.81447122E+00
  7    7    4      Br   35  --   2.34250111E+02  3.42701447E+01 -9.58568606E-02  7.78748623E+00
  8    8    5      Br   35  --   2.46030763E+02  3.42130510E+01 -2.48338926E-02  7.79879203E+00
  9    9    4      Br   35  --   2.34250032E+02  3.42701408E+01 -9.58618459E-02  7.78748573E+00
  10   10   5      Br   35  --   2.46030759E+02  3.42130527E+01 -2.48292563E-02  7.79879204E+00
  11   11   6      Br   35  --   2.46400932E+02  3.43490828E+01 -2.49303797E-01  7.79839792E+00
  12   12   6      Br   35  --   2.46400888E+02  3.43490797E+01 -2.49302698E-01  7.79839636E+00
  13   13   7      Sr   38  --   1.27711858E+02  3.47461738E+01  2.54985397E-01  8.36533340E+00
  14   14   7      Sr   38  --   1.27711863E+02  3.47461675E+01  2.54987014E-01  8.36533256E+00
  15   15   8      Sr   38  --   1.26119859E+02  3.47021733E+01  4.25883025E-02  8.36441395E+00
  16   16   8      Sr   38  --   1.26119883E+02  3.47021751E+01  4.25872903E-02  8.36441627E+00
  17   17   9      Ba   56  --   1.73330468E+02  5.27585582E+01  1.61236190E-01  8.42355180E+00
  18   18   9      Ba   56  --   1.73330399E+02  5.27585580E+01  1.61240037E-01  8.42355194E+00
------------------------------------------------------------------------------------------------
  Sum                            3.43681398E+03  5.53870899E+02 -7.29211136E-12  1.43999998E+02
```

The error bar is the root of the sum of the squares of the two changes in each element's mean. It covers the settings and the choice between these two functionals, and not the choice of how to divide space.

| Element | First run (e) | Lighter settings (e) | HSE06 (e) | ± |
| --- | --- | --- | --- | --- |
| Ba | +1.567 | +1.570 | +1.576 | 0.007 |
| Sr | +1.629 | +1.633 | +1.635 | 0.004 |
| Br | -0.791 | -0.793 | -0.795 | 0.003 |
| Cl | -0.818 | -0.819 | -0.821 | 0.002 |

Hirshfeld's rule divides space otherwise. It shares the density at each point among the atoms in proportion to their free, neutral densities, and usually gives smaller charges. Here it was applied to the smooth valence density of the first run.

```
* Integrated atomic properties
# Integrable properties 1 to 4
# Id   cp   ncp   Name  Z   mult     Volume            Pop             Lap          electrons
  1    1    1      Cl   17  --   1.38690683E+02  1.72021129E+01 -1.57039487E+00  7.17221009E+00
  2    2    1      Cl   17  --   1.38690683E+02  1.72021129E+01 -1.57039487E+00  7.17221009E+00
  3    3    2      Cl   17  --   1.41864875E+02  1.72954801E+01 -1.58412969E+00  7.17265981E+00
  4    4    3      Cl   17  --   1.37248786E+02  1.66961081E+01 -1.54865919E+00  7.17238424E+00
  5    5    2      Cl   17  --   1.41864875E+02  1.72954801E+01 -1.58412969E+00  7.17265981E+00
  6    6    3      Cl   17  --   1.37248786E+02  1.66961081E+01 -1.54865919E+00  7.17238424E+00
  7    7    4      Br   35  --   1.74510369E+02  3.36483799E+01 -1.50763480E+00  7.11430030E+00
  8    8    5      Br   35  --   1.80821409E+02  3.40135162E+01 -1.50914998E+00  7.12150020E+00
  9    9    4      Br   35  --   1.74510369E+02  3.36483799E+01 -1.50763480E+00  7.11430030E+00
  10   10   5      Br   35  --   1.80821409E+02  3.40135162E+01 -1.50914998E+00  7.12150020E+00
  11   11   6      Br   35  --   1.80772112E+02  3.40424158E+01 -1.51204202E+00  7.12041041E+00
  12   12   6      Br   35  --   1.80772112E+02  3.40424158E+01 -1.51204202E+00  7.12041041E+00
  13   13   7      Sr   38  --   2.38623740E+02  3.67998249E+01  3.00472494E+00  9.68620026E+00
  14   14   7      Sr   38  --   2.38623740E+02  3.67998249E+01  3.00472494E+00  9.68620026E+00
  15   15   8      Sr   38  --   2.37690566E+02  3.66896321E+01  3.06213099E+00  9.69741205E+00
  16   16   8      Sr   38  --   2.37690566E+02  3.66896321E+01  3.06213099E+00  9.69741205E+00
  17   17   9      Ba   56  --   2.88184451E+02  5.49712774E+01  3.16515462E+00  9.74292135E+00
  18   18   9      Ba   56  --   2.88184451E+02  5.49712774E+01  3.16515462E+00  9.74292135E+00
------------------------------------------------------------------------------------------------
  Sum                            3.43681398E+03  5.62717495E+02 -4.54090099E-11  1.43999997E+02
```

critic2 took 8.2 s, reading the grids included, with 16 threads (AMD EPYC).

| Element | Valence | Mean N | Hirshfeld charge (e) | Bader charge (e) |
| --- | --- | --- | --- | --- |
| Ba | 10 | 9.743 | +0.257 | +1.567 |
| Sr | 10 | 9.692 | +0.308 | +1.629 |
| Br | 7 | 7.119 | -0.119 | -0.791 |
| Cl | 7 | 7.172 | -0.172 | -0.818 |

The nominal charges are oxidation states that were assumed with the composition, and not calculated, so they need not be this structure's. Against them the mean Bader charges are Ba +1.57 for +2 (78%), Sr +1.63 for +2 (81%), Br -0.79 for -1 (79%) and Cl -0.82 for -1 (82%).

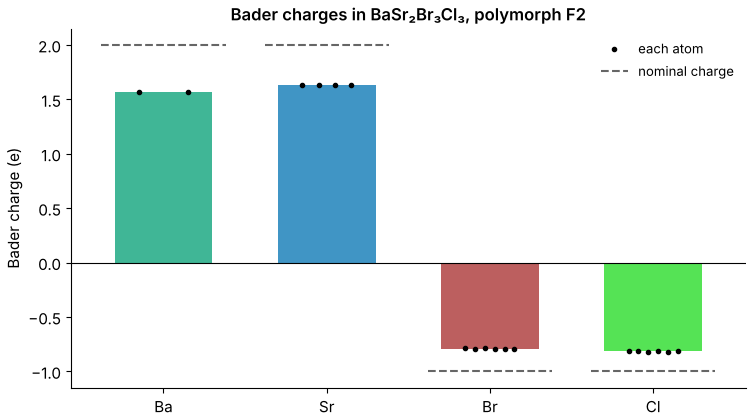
Ordering F2-1 (P21/m). The Bader charge of each atom (dots) and each element's mean (bars), with the assumed nominal charges (dashed).

Neighbours are pairs with no third atom in the sphere that they span, and within 1.2 times either atom's nearest distance, with each distance scaled by the two covalent radii. A contact with under a fifth of the density of the densest one between the same elements is left out, as is one whose line dips twice. Along each pair's straight line the density of all electrons was interpolated, and its least value found. That lies close to the bond critical point of an unbent bond. It is low where closed shells touch, and higher where electrons are shared. Its place divides the distance into two radii.

| Pair | Distance (Å) | In the cell | Least density (e/Å³) | First radius (Å) | Second radius (Å) |
| --- | --- | --- | --- | --- | --- |
| Ba–Cl3 | 3.055 | 2 | 0.171 | 1.53 | 1.53 |
| Ba–Cl2 | 3.072 | 2 | 0.166 | 1.54 | 1.54 |
| Ba–Cl1 | 3.110 | 2 | 0.152 | 1.55 | 1.55 |
| Sr1–Cl1 | 2.940 | 4 | 0.159 | 1.41 | 1.53 |
| Sr2–Cl3 | 2.975 | 2 | 0.147 | 1.43 | 1.55 |
| Sr2–Cl3 | 2.993 | 4 | 0.141 | 1.44 | 1.56 |
| Sr2–Cl2 | 3.025 | 4 | 0.131 | 1.45 | 1.57 |
| Sr1–Cl2 | 3.026 | 2 | 0.132 | 1.45 | 1.57 |
| Sr1–Cl1 | 3.058 | 2 | 0.123 | 1.47 | 1.59 |
| Ba–Br1 | 3.374 | 4 | 0.109 | 1.65 | 1.72 |
| Ba–Br3 | 3.394 | 4 | 0.105 | 1.66 | 1.73 |
| Ba–Br2 | 3.405 | 4 | 0.103 | 1.67 | 1.74 |
| Sr2–Br1 | 3.226 | 2 | 0.107 | 1.48 | 1.74 |
| Sr2–Br3 | 3.250 | 2 | 0.103 | 1.50 | 1.76 |
| Sr1–Br1 | 3.306 | 4 | 0.090 | 1.52 | 1.79 |
| Sr1–Br2 | 3.308 | 4 | 0.090 | 1.52 | 1.79 |
| Sr1–Br2 | 3.391 | 2 | 0.076 | 1.56 | 1.83 |
| Sr2–Br3 | 3.396 | 4 | 0.074 | 1.56 | 1.83 |
| Ba–Ba | 4.578 | 2 | 0.020 | 2.29 | 2.29 |

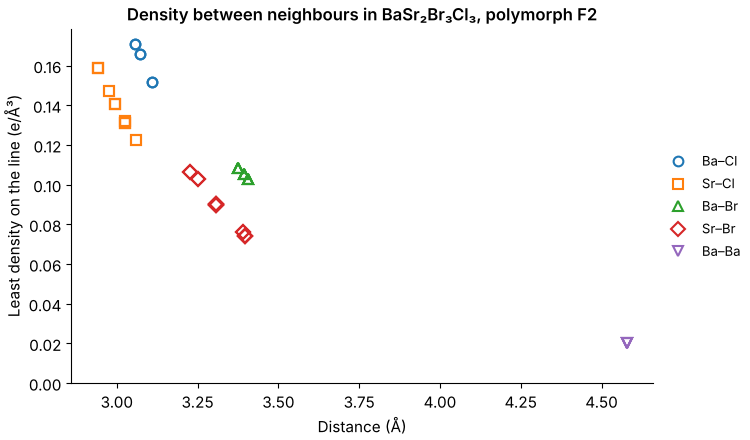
Ordering F2-1 (P21/m). The least electron density on the straight line between each pair of neighbours, against their distance.

This is the density in e/Å³ along the densest contact of each pair of elements, against the share of the way from the first atom to the second.

| Share | Ba–Cl, 3.05 Å | Sr–Cl, 2.94 Å | Ba–Br, 3.37 Å | Sr–Br, 3.23 Å | Ba–Ba, 4.58 Å |
| --- | --- | --- | --- | --- | --- |
| 0.15 | 15.7 | 7.87 | 9.86 | 5.55 | 2.68 |
| 0.20 | 4.12 | 3.33 | 2.84 | 2.71 | 1.13 |
| 0.25 | 1.93 | 1.91 | 1.47 | 1.41 | 0.459 |
| 0.30 | 1.12 | 0.993 | 0.795 | 0.657 | 0.169 |
| 0.35 | 0.628 | 0.492 | 0.404 | 0.297 | 0.0647 |
| 0.40 | 0.348 | 0.256 | 0.207 | 0.151 | 0.0317 |
| 0.45 | 0.212 | 0.169 | 0.125 | 0.108 | 0.0222 |
| 0.50 | 0.171 | 0.165 | 0.109 | 0.119 | 0.0202 |
| 0.55 | 0.199 | 0.22 | 0.14 | 0.17 | 0.0222 |
| 0.60 | 0.292 | 0.338 | 0.217 | 0.27 | 0.0317 |
| 0.65 | 0.475 | 0.548 | 0.362 | 0.443 | 0.0647 |
| 0.70 | 0.79 | 0.89 | 0.614 | 0.729 | 0.169 |
| 0.75 | 1.27 | 1.38 | 1.02 | 1.17 | 0.459 |
| 0.80 | 1.83 | 1.92 | 1.73 | 1.98 | 1.13 |
| 0.85 | 2.67 | 2.93 | 4.86 | 6.04 | 2.68 |

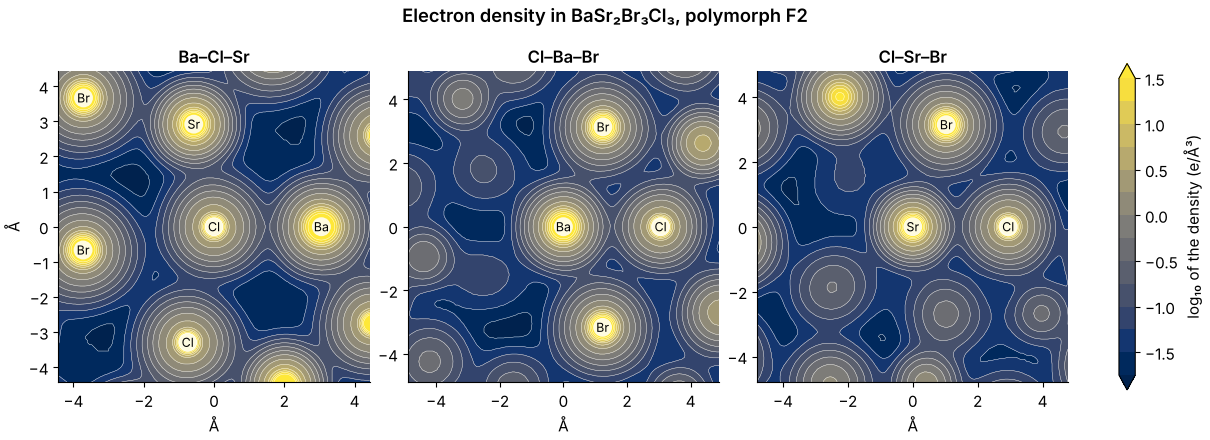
Ordering F2-1 (P21/m). The density of all electrons in planes through Ba–Cl–Sr, Cl–Ba–Br and Cl–Sr–Br, with contours a quarter of a decade apart. Atoms within 0.35 Å of a plane are labelled.

The electron localisation function, ELF, is near 1 where electrons pair, 0.5 in a uniform gas, and near 0 between closed shells. It was found from the smooth valence orbitals on a grid of 28×48×84 points, so it is only qualitative near a nucleus, and means nothing inside the cores. These are its values along the same lines.

| Share | Ba–Cl | Sr–Cl | Ba–Br | Sr–Br | Ba–Ba |
| --- | --- | --- | --- | --- | --- |
| 0.25 | 0.90 | 0.88 | 0.91 | 0.88 | 0.81 |
| 0.30 | 0.89 | 0.83 | 0.87 | 0.78 | 0.49 |
| 0.35 | 0.79 | 0.60 | 0.73 | 0.44 | 0.10 |
| 0.40 | 0.50 | 0.22 | 0.34 | 0.10 | 0.02 |
| 0.45 | 0.17 | 0.07 | 0.09 | 0.05 | 0.01 |
| 0.50 | 0.10 | 0.12 | 0.08 | 0.17 | 0.01 |
| 0.55 | 0.25 | 0.42 | 0.29 | 0.54 | 0.01 |
| 0.60 | 0.59 | 0.74 | 0.65 | 0.80 | 0.02 |
| 0.65 | 0.81 | 0.85 | 0.81 | 0.87 | 0.10 |
| 0.70 | 0.87 | 0.89 | 0.86 | 0.90 | 0.49 |
| 0.75 | 0.89 | 0.89 | 0.88 | 0.90 | 0.81 |

| Pair | Mean ELF where the density is least |
| --- | --- |
| Ba–Cl | 0.10 |
| Sr–Cl | 0.07 |
| Ba–Br | 0.07 |
| Sr–Br | 0.05 |
| Ba–Ba | 0.01 |

Its maxima above 0.6 that lie over 0.45 Å from every nucleus mark bonding pairs, lone pairs, or the closed outer shell of an anion or a cation. One this close to a heavy atom can lie inside its core. In a void with almost no density the function is unreliable. Those over 0.5 Å beyond the nearest atom's covalent radius aren't listed. This is the highest beside each site.

| Nearest site | ELF | Fractional position | Distance (Å) | Next nearest | Its distance (Å) |
| --- | --- | --- | --- | --- | --- |
| Ba | 0.91 | 0.250 0.333 0.298 | 0.83 | Cl1 | 2.73 |
| Br2 | 0.90 | 0.250 0.583 0.560 | 0.88 | Sr1 | 2.52 |
| Br1 | 0.90 | 0.750 0.917 0.238 | 0.82 | Sr2 | 2.41 |
| Br3 | 0.90 | 0.250 0.521 0.929 | 0.91 | Sr2 | 2.35 |
| Sr1 | 0.89 | 0.750 0.208 0.536 | 0.70 | Cl1 | 2.56 |
| Sr2 | 0.89 | 0.250 0.146 0.905 | 0.68 | Cl3 | 2.62 |
| Cl3 | 0.89 | 0.250 0.062 0.036 | 0.83 | Sr2 | 2.15 |
| Cl1 | 0.89 | 0.750 0.958 0.548 | 0.84 | Sr1 | 2.23 |
| Cl2 | 0.89 | 0.393 0.667 0.179 | 0.79 | Sr2 | 2.25 |

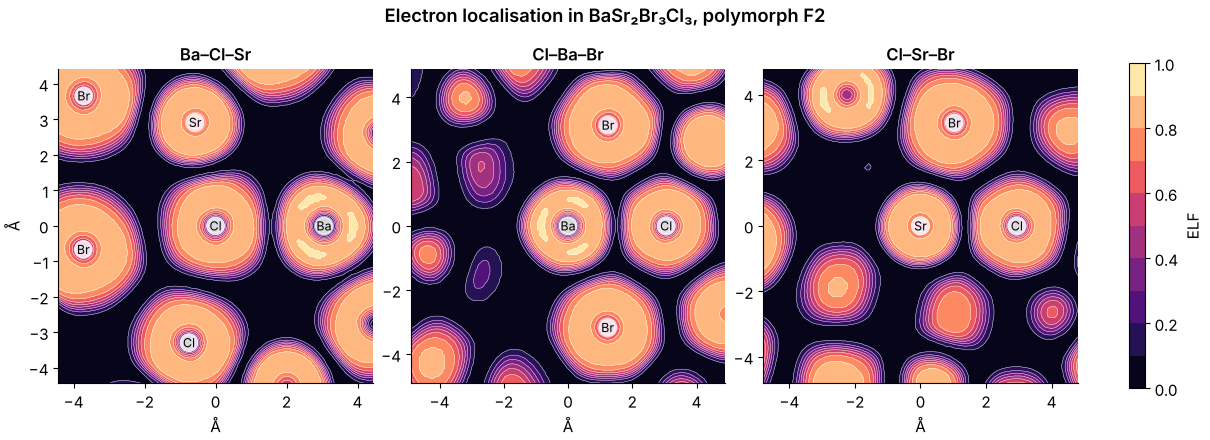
Ordering F2-1 (P21/m). The electron localisation function of the valence electrons in planes through Ba–Cl–Sr, Cl–Ba–Br and Cl–Sr–Br. Atoms within 0.35 Å of a plane are labelled, and values inside their cores mean nothing. Any specks or ragged edges where the density is low are numerical noise.

VASP averages an electron's electrostatic energy in the smooth density over a small sphere round each nucleus. Between atoms of one element, a lower energy tends to bind the core electrons more tightly. It isn't a core level, which also feels exchange and correlation, and the true shape of the atom's own shells inside its sphere. So calculated core levels can split by more or less. These are VASP's values in eV, with the atoms in order of atomic number.

```
 average (electrostatic) potential at core
       1-150.0380       2-150.0380       3-149.9886       4-149.8433       5-149.9886
       6-149.8433       7 -66.6215       8 -66.6613       9 -66.6215      10 -66.6613
      11 -66.5578      12 -66.5578      13 -62.5119      14 -62.5119      15 -62.2621
      16 -62.2621      17 -89.1580      18 -89.1580
```

| Site | Energy at the core (eV) | Below the element's mean (eV) | Madelung potential of the Bader charges (V) | Of the nominal charges (V) |
| --- | --- | --- | --- | --- |
| Ba | -89.158 | 0.00 | -11.28 | -14.26 |
| Sr1 | -62.512 | +0.12 | -12.42 | -15.32 |
| Sr2 | -62.262 | -0.12 | -12.79 | -15.75 |
| Br1 | -66.621 | +0.01 | +5.96 | +7.58 |
| Br2 | -66.661 | +0.05 | +6.08 | +7.65 |
| Br3 | -66.558 | -0.06 | +5.93 | +7.47 |
| Cl1 | -150.038 | +0.08 | +6.83 | +8.34 |
| Cl2 | -149.989 | +0.03 | +6.88 | +8.39 |
| Cl3 | -149.843 | -0.11 | +6.54 | +8.05 |

The Madelung potentials are Ewald sums over point charges at the other nuclei. A higher one binds electrons more tightly, but it leaves out the atom's own charge and the shapes of its neighbours, so it need not follow small shifts. Their energy, E = ½ Σ qV, is -4.97 eV per atom with the Bader charges and -7.67 with the nominal ones.

### Means over the orderings

The weights are scaled to add to one: 0.716 and 0.284. The spread is the weighted standard deviation.

| Element | Bader charge (e) | Spread between orderings (e) | Volume (Å³) |
| --- | --- | --- | --- |
| Ba | +1.575 | 0.005 | 25.62 |
| Sr | +1.629 | 0.000 | 18.93 |
| Br | -0.793 | 0.001 | 35.92 |
| Cl | -0.818 | 0.000 | 27.89 |

| Pair | Distance (Å) | Least density (e/Å³) | Orderings that have it |
| --- | --- | --- | --- |
| Ba–Cl | 3.094 | 0.158 | F2-9 (P21/m) and F2-1 (P21/m) |
| Sr–Cl | 2.993 | 0.142 | F2-9 (P21/m) and F2-1 (P21/m) |
| Ba–Br | 3.394 | 0.105 | F2-9 (P21/m) and F2-1 (P21/m) |
| Sr–Br | 3.322 | 0.088 | F2-9 (P21/m) and F2-1 (P21/m) |
| Ba–Ba | 4.578 | 0.020 | F2-1 (P21/m) |

## Thermal expansion and heat capacity of polymorph F2

The phonons here are calculated in the learned interatomic potential that was used for the structure search.

A harmonic crystal doesn't expand. A real one does because its frequencies change with strain, so that straining it can lower the phonons' free energy at the cost of some elastic energy. Two routes are taken. The first expands to first order about the static structure, which gives every direction. The second finds the least of the free energy over several volumes, which also gives the bulk modulus against temperature, but it keeps the static shape of the cell at each volume. Neither includes the change of frequency that the phonons' own amplitudes bring.

Polymorph F2 is an ensemble of orderings. The values are for ordering F2-9 (P2_1/m, 18 atoms) and ordering F2-1 (P2_1/m, 18 atoms), which stand for 71% and 28% of its weight at 300 K, each for itself and for any uncalculated orderings that are assigned to it. Its values are their averages with those weights, scaled to add up to one, at every temperature, and a spread is their weighted standard deviation. Each is a periodic ordering, so disorder within a crystal isn't included.

### Ordering F2-9

The ordering (P2_1/m, 18 atoms) was taken from DFT and relaxed again in the learned potential, since phonons need a structure at rest in the forces that are used. Its volume went from 28.335 to 27.928 Å³ per atom, a change of −1.4%, and the furthest that an atom moved within the cell was 0.006 Å. The conventional cell is then a = 7.898, b = 4.637 and c = 13.728 Å, with α = 90.0°, β = 90.4° and γ = 90.0°.

The force constants come from moving each of the 18 atoms of the primitive cell by ±0.02 Å along three axes, in a supercell of 216 atoms whose shortest repeat is 18.4 Å. On a mesh of 16×10×6 wave vectors, which avoids Γ, the frequencies reach 7.14 THz and average 3.58 THz. The lowest is 0.21 THz, so none is imaginary.

The mesh's modes are spread as follows, per atom of the crystal. Each mode is divided among the elements by their shares of its kinetic energy.

| Frequency (THz) | All | Cl | Br | Sr | Ba |
| --- | --- | --- | --- | --- | --- |
| 0.00 to 0.24 | 0.0007 | 0.0001 | 0.0003 | 0.0002 | 0.0001 |
| 0.24 to 0.48 | 0.0035 | 0.0005 | 0.0012 | 0.0009 | 0.0008 |
| 0.48 to 0.71 | 0.0078 | 0.0012 | 0.0027 | 0.0020 | 0.0018 |
| 0.71 to 0.95 | 0.0166 | 0.0025 | 0.0059 | 0.0042 | 0.0040 |
| 0.95 to 1.19 | 0.0317 | 0.0046 | 0.0111 | 0.0084 | 0.0077 |
| 1.19 to 1.43 | 0.0522 | 0.0068 | 0.0184 | 0.0143 | 0.0127 |
| 1.43 to 1.67 | 0.0990 | 0.0120 | 0.0338 | 0.0267 | 0.0265 |
| 1.67 to 1.90 | 0.1464 | 0.0141 | 0.0516 | 0.0434 | 0.0374 |
| 1.90 to 2.14 | 0.1844 | 0.0166 | 0.0738 | 0.0584 | 0.0355 |
| 2.14 to 2.38 | 0.2126 | 0.0173 | 0.1084 | 0.0607 | 0.0263 |
| 2.38 to 2.62 | 0.2355 | 0.0165 | 0.1385 | 0.0589 | 0.0216 |
| 2.62 to 2.86 | 0.2821 | 0.0168 | 0.1876 | 0.0537 | 0.0240 |
| 2.86 to 3.09 | 0.2598 | 0.0134 | 0.1548 | 0.0614 | 0.0301 |
| 3.09 to 3.33 | 0.1720 | 0.0087 | 0.0914 | 0.0427 | 0.0292 |
| 3.33 to 3.57 | 0.0807 | 0.0055 | 0.0232 | 0.0337 | 0.0183 |
| 3.57 to 3.81 | 0.1041 | 0.0122 | 0.0231 | 0.0513 | 0.0175 |
| 3.81 to 4.05 | 0.0773 | 0.0088 | 0.0104 | 0.0503 | 0.0078 |
| 4.05 to 4.28 | 0.0294 | 0.0036 | 0.0043 | 0.0190 | 0.0024 |
| 4.28 to 4.52 | 0.0155 | 0.0107 | 0.0015 | 0.0032 | 0.0002 |
| 4.52 to 4.76 | 0.0400 | 0.0333 | 0.0048 | 0.0018 | 0.0001 |
| 4.76 to 5.00 | 0.1241 | 0.1034 | 0.0102 | 0.0077 | 0.0028 |
| 5.00 to 5.24 | 0.2100 | 0.1721 | 0.0144 | 0.0179 | 0.0055 |
| 5.24 to 5.47 | 0.1366 | 0.1102 | 0.0095 | 0.0113 | 0.0056 |
| 5.47 to 5.71 | 0.0912 | 0.0752 | 0.0051 | 0.0068 | 0.0041 |
| 5.71 to 5.95 | 0.1255 | 0.1079 | 0.0067 | 0.0055 | 0.0054 |
| 5.95 to 6.19 | 0.0778 | 0.0664 | 0.0030 | 0.0051 | 0.0033 |
| 6.19 to 6.43 | 0.0512 | 0.0437 | 0.0013 | 0.0046 | 0.0016 |
| 6.43 to 6.66 | 0.1083 | 0.0958 | 0.0024 | 0.0094 | 0.0008 |
| 6.66 to 6.90 | 0.0185 | 0.0155 | 0.0003 | 0.0025 | 0.0002 |
| 6.90 to 7.14 | 0.0058 | 0.0046 | 0.0001 | 0.0011 | 0.0001 |

#### Heat capacity and entropy

With x = hν/kT, a mode adds k·x²eˣ/(eˣ − 1)² to the heat capacity, k[x/(eˣ − 1) − ln(1 − e⁻ˣ)] to the entropy, and hν/2 + kT ln(1 − e⁻ˣ) to the free energy. These are averaged over the mesh, and given per atom. The mean square frequency is 15.25 THz², which corresponds to a Debye temperature of (h/k)·√(5⟨ν²⟩/3) = 242 K.

| T (K) | Free energy (meV) | Energy (meV) | Entropy (k) | Cv (k) | Cv (J/(g K)) |
| --- | --- | --- | --- | --- | --- |
| 0 | 22.21 | 22.21 | 0.0000 | 0.0000 | 0.0000 |
| 30 | 22.04 | 22.71 | 0.2593 | 0.6465 | 0.0734 |
| 40 | 21.71 | 23.44 | 0.4994 | 1.0347 | 0.1176 |
| 50 | 21.17 | 24.48 | 0.7675 | 1.3711 | 0.1558 |
| 75 | 18.78 | 28.13 | 1.4476 | 1.9712 | 0.2240 |
| 100 | 14.98 | 32.79 | 2.0670 | 2.3200 | 0.2636 |
| 125 | 9.93 | 38.03 | 2.6088 | 2.5263 | 0.2870 |
| 150 | 3.79 | 43.62 | 3.0816 | 2.6545 | 0.3016 |
| 200 | −11.25 | 55.40 | 3.8671 | 2.7954 | 0.3176 |
| 250 | −29.32 | 67.61 | 4.4992 | 2.8658 | 0.3256 |
| 300 | −49.87 | 80.05 | 5.0255 | 2.9055 | 0.3301 |
| 350 | −72.51 | 92.63 | 5.4754 | 2.9300 | 0.3329 |
| 400 | −96.97 | 105.29 | 5.8678 | 2.9461 | 0.3347 |
| 450 | −123.01 | 118.01 | 6.2154 | 2.9573 | 0.3360 |
| 500 | −150.48 | 130.77 | 6.5274 | 2.9653 | 0.3369 |
| 600 | −209.13 | 156.37 | 7.0691 | 2.9758 | 0.3381 |
| 700 | −272.08 | 182.04 | 7.5283 | 2.9822 | 0.3388 |
| 800 | −338.71 | 207.76 | 7.9268 | 2.9863 | 0.3393 |
| 900 | −408.56 | 233.51 | 8.2788 | 2.9892 | 0.3396 |
| 1000 | −481.28 | 259.28 | 8.5938 | 2.9912 | 0.3399 |

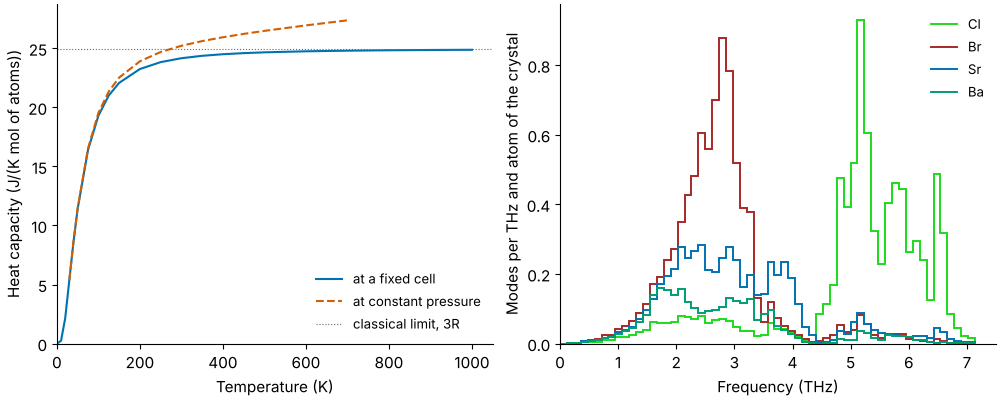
The lattice's heat capacity in ordering F2-9 (left), and the density of the phonons from which it comes, divided among the elements by their shares of each mode's kinetic energy (right). The curve at constant pressure ends before the strain from warming passes 1.7% in the mean or 3% in one direction.

#### Stiffness

The cell was strained by ±0.6% in each of the six Voigt directions, with shears as engineering strains, and its atoms were relaxed each time. x, y and z are the Cartesian axes in which the conventional cell's unit vectors are a = (1.000, 0.000, 0.000), b = (0.000, 1.000, 0.000), c = (−0.006, 0.000, 1.000). Stresses are in GPa, and positive in tension.

| Strain | xx | yy | zz | yz | xz | xy | Energy (meV/atom) | Largest shift (Å) |
| --- | --- | --- | --- | --- | --- | --- | --- | --- |
| +xx | 0.376 | 0.170 | 0.160 | 0.000 | 0.005 | 0.000 | 0.198 | 0.005 |
| −xx | −0.395 | −0.179 | −0.166 | 0.000 | −0.005 | 0.000 | 0.204 | 0.005 |
| +yy | 0.170 | 0.329 | 0.170 | 0.000 | 0.015 | 0.000 | 0.173 | 0.007 |
| −yy | −0.178 | −0.342 | −0.178 | 0.000 | −0.014 | 0.000 | 0.178 | 0.007 |
| +zz | 0.161 | 0.170 | 0.373 | 0.000 | 0.004 | 0.000 | 0.196 | 0.007 |
| −zz | −0.167 | −0.178 | −0.390 | 0.000 | −0.004 | 0.000 | 0.203 | 0.007 |
| +yz | −0.002 | −0.003 | −0.003 | 0.128 | 0.000 | 0.007 | 0.067 | 0.007 |
| −yz | −0.002 | −0.003 | −0.002 | −0.128 | 0.000 | −0.007 | 0.067 | 0.007 |
| +xz | 0.004 | 0.013 | 0.002 | 0.000 | 0.112 | 0.000 | 0.059 | 0.005 |
| −xz | −0.007 | −0.016 | −0.005 | 0.000 | −0.111 | 0.000 | 0.058 | 0.005 |
| +xy | −0.003 | −0.003 | −0.001 | 0.007 | 0.000 | 0.139 | 0.073 | 0.002 |
| −xy | −0.003 | −0.003 | −0.001 | −0.007 | 0.000 | −0.139 | 0.073 | 0.002 |

Each column of the stiffness is the difference between two such stresses over 0.012. So C₁₁ = (0.376 − (−0.395))/0.012 = 64.3 GPa. Making the matrix symmetric and giving it the relaxed structure's symmetry changes no entry by more than 0.1 GPa.

| C (GPa) | xx | yy | zz | yz | xz | xy |
| --- | --- | --- | --- | --- | --- | --- |
| xx | 64.3 | 29.0 | 27.3 | 0.0 | 0.9 | 0.0 |
| yy | 29.0 | 55.8 | 29.0 | 0.0 | 2.4 | 0.0 |
| zz | 27.3 | 29.0 | 63.6 | 0.0 | 0.6 | 0.0 |
| yz | 0.0 | 0.0 | 0.0 | 21.4 | 0.0 | 1.2 |
| xz | 0.9 | 2.4 | 0.6 | 0.0 | 18.5 | 0.0 |
| xy | 0.0 | 0.0 | 0.0 | 1.2 | 0.0 | 23.2 |

Its least eigenvalue is 18.3 GPa, so it resists every strain. Its inverse is the compliance S, and one over the sum of S's upper left nine entries is the static bulk modulus under even pressure, 39.2 GPa.

#### Grüneisen parameters

The force constants were calculated again in each of the twelve strained cells. A mode with eigenvector e and angular frequency ω then has γᵢ = −⟨e|∂D/∂εᵢ|e⟩/(2ω²) = −∂ln ω/∂εᵢ, where D is the dynamical matrix, and its volume parameter is the mean of γ along x, y and z. The optical modes at Γ are these. Each tensor is given the relaxed structure's symmetry, since a supercell can have less. Modes within 0.005 THz share their mean. No separate long-range electric term is added to the phonons, so the splitting of longitudinal from transverse optical modes is missing at Γ and rough near it.

| Mode | THz | Mostly | γ xx | γ yy | γ zz | γ volume |
| --- | --- | --- | --- | --- | --- | --- |
| 4 | 1.36 | Sr 62% | 2.28 | 5.31 | 2.49 | 3.36 |
| 5 | 1.49 | Br 41% | 1.60 | 1.53 | 2.18 | 1.77 |
| 6 | 1.50 | Br 41% | 1.85 | 1.74 | 2.14 | 1.91 |
| 7 | 1.54 | Ba 36% | 1.30 | 2.90 | 2.24 | 2.15 |
| 8 | 1.88 | Sr 93% | 2.25 | 5.64 | 1.56 | 3.15 |
| 9 | 1.98 | Sr 82% | 2.29 | 5.45 | 1.80 | 3.18 |
| 10 | 1.99 | Ba 52% | 1.26 | 1.54 | 2.07 | 1.63 |
| 11 | 2.11 | Ba 77% | 1.55 | 2.39 | 1.65 | 1.86 |
| 12 | 2.18 | Br 71% | 1.90 | 2.80 | 2.99 | 2.56 |
| 13 | 2.23 | Br 75% | 1.22 | 2.78 | 4.58 | 2.86 |
| 14 | 2.33 | Br 77% | 1.44 | 1.81 | 3.75 | 2.33 |
| 15 | 2.51 | Br 76% | 1.98 | 2.86 | 3.04 | 2.63 |
| 16 | 2.56 | Br 70% | 1.83 | 4.51 | 3.44 | 3.26 |
| 17 | 2.69 | Br 72% | 2.75 | 1.83 | 1.28 | 1.95 |
| 18 | 2.73 | Br 87% | 1.40 | 2.45 | 2.15 | 2.00 |
| 19 | 2.73 | Br 84% | 3.22 | 2.85 | 1.02 | 2.36 |
| 20 | 2.79 | Br 87% | 3.36 | 3.11 | 0.90 | 2.46 |
| 21 | 2.81 | Br 77% | 2.03 | 2.22 | 1.77 | 2.01 |
| 22 | 2.84 | Br 85% | 3.02 | 3.06 | 1.62 | 2.57 |
| 23 | 2.85 | Br 83% | 1.83 | 0.98 | 2.18 | 1.67 |
| 24 | 2.93 | Br 80% | 2.59 | 3.82 | 1.62 | 2.68 |
| 25 | 3.02 | Br 56% | 3.68 | 2.18 | 1.14 | 2.33 |
| 26 | 3.10 | Ba 32% | 2.06 | 1.00 | 2.42 | 1.83 |
| 27 | 3.11 | Sr 52% | 1.64 | 1.53 | 1.86 | 1.68 |
| 28 | 3.17 | Br 62% | 2.77 | 3.63 | 1.81 | 2.74 |
| 29 | 3.26 | Ba 50% | 2.44 | 1.91 | 0.80 | 1.72 |
| 30 | 3.30 | Br 67% | 2.61 | 1.09 | 2.20 | 1.97 |
| 31 | 3.34 | Sr 47% | 3.06 | 1.19 | 2.13 | 2.13 |
| 32 | 3.34 | Sr 45% | 3.06 | 1.19 | 2.13 | 2.13 |
| 33 | 3.58 | Sr 82% | 1.30 | 1.34 | 1.54 | 1.39 |
| 34 | 3.60 | Sr 67% | 1.59 | 1.28 | 0.90 | 1.26 |
| 35 | 4.01 | Br 41% | 0.85 | 0.81 | 1.72 | 1.13 |
| 36 | 4.21 | Sr 73% | 1.57 | 1.72 | 0.69 | 1.33 |
| 37 | 4.44 | Cl 94% | 1.67 | 2.55 | 1.15 | 1.79 |
| 38 | 4.83 | Cl 82% | 2.26 | 0.93 | 1.97 | 1.72 |
| 39 | 4.88 | Cl 89% | 1.16 | 1.94 | 2.22 | 1.77 |
| 40 | 5.03 | Cl 81% | 3.12 | 1.49 | 1.86 | 2.15 |
| 41 | 5.04 | Cl 79% | 1.60 | 2.38 | 1.88 | 1.95 |
| 42 | 5.19 | Cl 86% | 1.22 | 1.50 | 2.43 | 1.72 |
| 43 | 5.31 | Cl 91% | 2.12 | 1.23 | 0.98 | 1.45 |
| 44 | 5.34 | Cl 87% | 1.18 | 1.56 | 2.04 | 1.59 |
| 45 | 5.40 | Cl 76% | 3.06 | 1.44 | 1.87 | 2.13 |
| 46 | 5.41 | Cl 85% | 1.25 | 1.50 | 2.22 | 1.66 |
| 47 | 5.60 | Cl 76% | 1.61 | 1.17 | 2.29 | 1.69 |
| 48 | 5.62 | Cl 90% | 1.70 | 2.20 | 1.27 | 1.72 |
| 49 | 5.76 | Cl 88% | 1.26 | 1.65 | 1.90 | 1.61 |
| 50 | 5.77 | Cl 89% | 1.02 | 1.35 | 2.95 | 1.77 |
| 51 | 6.44 | Cl 83% | 1.28 | 1.37 | 1.69 | 1.45 |
| 52 | 6.52 | Cl 89% | 2.21 | 1.17 | 1.77 | 1.71 |
| 53 | 6.58 | Cl 82% | 1.69 | 1.00 | 1.69 | 1.46 |
| 54 | 6.58 | Cl 89% | 1.69 | 1.00 | 1.69 | 1.46 |

Over the whole mesh, with the branches numbered by frequency at each wave vector:

| Branch | Range (THz) | Mean γ | Its standard deviation | Heat capacity at 300 K (k) | Mostly |
| --- | --- | --- | --- | --- | --- |
| 1 | 0.21 to 1.74 | 2.19 | 0.70 | 0.997 | Br 32% |
| 2 | 0.23 to 1.79 | 2.16 | 0.42 | 0.996 | Br 33% |
| 3 | 0.36 to 1.89 | 2.14 | 0.47 | 0.995 | Br 36% |
| 4 | 0.96 to 1.92 | 2.23 | 0.34 | 0.995 | Br 38% |
| 5 | 1.20 to 1.95 | 2.22 | 0.43 | 0.994 | Br 41% |
| 6 | 1.54 to 2.02 | 2.38 | 0.50 | 0.993 | Br 40% |
| 7 | 1.61 to 2.11 | 2.27 | 0.32 | 0.992 | Br 40% |
| 8 | 1.67 to 2.15 | 2.28 | 0.42 | 0.992 | Br 38% |
| 9 | 1.76 to 2.20 | 2.25 | 0.33 | 0.991 | Br 40% |
| 10 | 1.88 to 2.25 | 2.29 | 0.36 | 0.990 | Br 44% |
| 11 | 1.96 to 2.30 | 2.19 | 0.34 | 0.990 | Br 44% |
| 12 | 2.02 to 2.32 | 2.26 | 0.33 | 0.989 | Br 47% |
| 13 | 2.05 to 2.39 | 2.33 | 0.33 | 0.989 | Br 49% |
| 14 | 2.12 to 2.45 | 2.32 | 0.32 | 0.988 | Br 53% |
| 15 | 2.35 to 2.52 | 2.40 | 0.37 | 0.987 | Br 58% |
| 16 | 2.40 to 2.57 | 2.37 | 0.33 | 0.987 | Br 59% |
| 17 | 2.43 to 2.69 | 2.34 | 0.26 | 0.986 | Br 59% |
| 18 | 2.51 to 2.70 | 2.35 | 0.24 | 0.986 | Br 63% |
| 19 | 2.57 to 2.74 | 2.29 | 0.21 | 0.985 | Br 65% |
| 20 | 2.62 to 2.78 | 2.26 | 0.24 | 0.984 | Br 68% |
| 21 | 2.68 to 2.83 | 2.21 | 0.25 | 0.984 | Br 69% |
| 22 | 2.72 to 2.88 | 2.19 | 0.23 | 0.983 | Br 67% |
| 23 | 2.76 to 2.92 | 2.14 | 0.23 | 0.983 | Br 65% |
| 24 | 2.79 to 2.95 | 2.16 | 0.24 | 0.983 | Br 65% |
| 25 | 2.85 to 3.05 | 2.15 | 0.26 | 0.982 | Br 61% |
| 26 | 2.88 to 3.09 | 2.13 | 0.22 | 0.981 | Br 58% |
| 27 | 2.95 to 3.15 | 2.14 | 0.27 | 0.981 | Br 56% |
| 28 | 2.98 to 3.22 | 2.06 | 0.29 | 0.980 | Br 54% |
| 29 | 3.03 to 3.28 | 2.01 | 0.25 | 0.979 | Br 57% |
| 30 | 3.06 to 3.35 | 1.91 | 0.20 | 0.978 | Br 53% |
| 31 | 3.22 to 3.48 | 1.81 | 0.14 | 0.977 | Br 44% |
| 32 | 3.26 to 3.86 | 1.62 | 0.22 | 0.974 | Sr 43% |
| 33 | 3.46 to 3.94 | 1.46 | 0.12 | 0.972 | Sr 50% |
| 34 | 3.51 to 4.17 | 1.47 | 0.14 | 0.971 | Sr 51% |
| 35 | 3.71 to 4.28 | 1.46 | 0.20 | 0.968 | Sr 59% |
| 36 | 3.75 to 4.39 | 1.47 | 0.14 | 0.966 | Sr 69% |
| 37 | 4.44 to 4.80 | 1.71 | 0.05 | 0.955 | Cl 84% |
| 38 | 4.74 to 4.93 | 1.76 | 0.11 | 0.952 | Cl 82% |
| 39 | 4.82 to 5.03 | 1.71 | 0.11 | 0.950 | Cl 85% |
| 40 | 4.93 to 5.09 | 1.86 | 0.19 | 0.948 | Cl 83% |
| 41 | 5.05 to 5.26 | 1.83 | 0.12 | 0.946 | Cl 81% |
| 42 | 5.10 to 5.30 | 1.74 | 0.15 | 0.945 | Cl 82% |
| 43 | 5.16 to 5.35 | 1.73 | 0.15 | 0.944 | Cl 83% |
| 44 | 5.18 to 5.42 | 1.79 | 0.11 | 0.943 | Cl 81% |
| 45 | 5.22 to 5.49 | 1.80 | 0.14 | 0.941 | Cl 80% |
| 46 | 5.27 to 5.63 | 1.74 | 0.12 | 0.938 | Cl 80% |
| 47 | 5.48 to 5.79 | 1.81 | 0.14 | 0.934 | Cl 83% |
| 48 | 5.67 to 5.86 | 1.72 | 0.13 | 0.932 | Cl 86% |
| 49 | 5.75 to 5.92 | 1.56 | 0.11 | 0.930 | Cl 87% |
| 50 | 5.77 to 6.11 | 1.50 | 0.13 | 0.927 | Cl 83% |
| 51 | 6.03 to 6.47 | 1.52 | 0.12 | 0.922 | Cl 86% |
| 52 | 6.15 to 6.69 | 1.61 | 0.09 | 0.918 | Cl 85% |
| 53 | 6.46 to 6.86 | 1.56 | 0.05 | 0.913 | Cl 90% |
| 54 | 6.48 to 7.14 | 1.54 | 0.05 | 0.911 | Cl 87% |

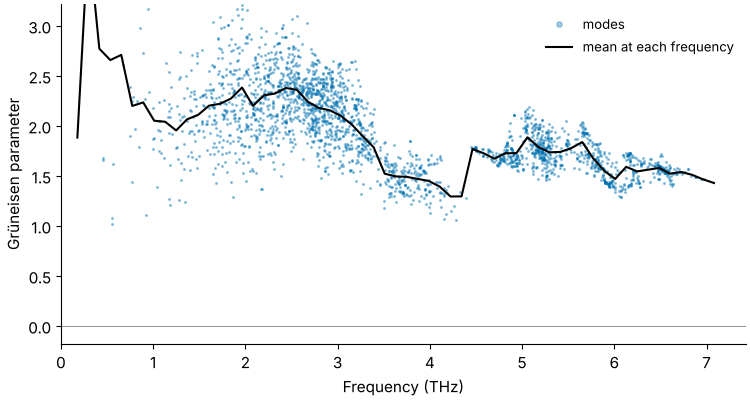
The volume Grüneisen parameters of 2,500 modes of ordering F2-9 picked at random from the mesh, of which 14 lie outside the plot. A positive one softens as the crystal swells. Modes with a negative one hold 0.0% of the heat capacity at 300 K.

#### Expansion to first order

Warming at a fixed cell builds up a thermal pressure, positive in compression, whose slope with temperature is Σ c·γᵢ/V over the modes, where c is a mode's heat capacity. Letting the cell yield turns that into α = S·Σ c·γ/V. At 300 K, Cv = 2.9055 k per atom and V = 27.928 Å³ per atom, so Cv/V = 1.4364 MPa/K.

| Direction | γ, weighted by heat capacity | Thermal pressure's slope (MPa/K) | α (10⁻⁶/K) |
| --- | --- | --- | --- |
| xx | 1.929 | 2.770 | 19.79 |
| yy | 2.081 | 2.989 | 33.18 |
| zz | 1.920 | 2.758 | 19.78 |
| yz | 0.000 | 0.000 | 0.00 |
| xz | 0.011 | 0.016 | −5.07 |
| xy | 0.000 | 0.000 | 0.00 |

The first three add up to a volume coefficient of 72.8×10⁻⁶/K, and the shears are engineering strains. The tensor's principal values are 17.2, 22.3, 33.2×10⁻⁶/K. Zero-point motion alone swells the static cell by 0.60% in volume. The heat capacity at constant pressure adds T·V·α·C·α, which is 0.1265 k per atom at 300 K.

| T (K) | γ = αBV/Cv | α along a (10⁻⁶/K) | along b | along c | α volume | Volume over the static one (%) | Cp (J/(K mol of atoms)) |
| --- | --- | --- | --- | --- | --- | --- | --- |
| 30 | 2.224 | 3.06 | 11.23 | 3.87 | 18.15 | 0.620 | 5.382 |
| 40 | 2.175 | 5.70 | 16.51 | 6.22 | 28.41 | 0.644 | 8.625 |
| 50 | 2.133 | 8.15 | 20.43 | 8.37 | 36.92 | 0.677 | 11.446 |
| 75 | 2.066 | 12.66 | 26.22 | 12.56 | 51.40 | 0.789 | 16.522 |
| 100 | 2.032 | 15.31 | 29.05 | 15.18 | 59.51 | 0.928 | 19.526 |
| 125 | 2.014 | 16.88 | 30.59 | 16.78 | 64.22 | 1.084 | 21.348 |
| 150 | 2.003 | 17.86 | 31.50 | 17.79 | 67.12 | 1.248 | 22.519 |
| 200 | 1.992 | 18.94 | 32.46 | 18.92 | 70.29 | 1.593 | 23.897 |
| 250 | 1.987 | 19.48 | 32.92 | 19.49 | 71.86 | 1.948 | 24.683 |
| 300 | 1.984 | 19.79 | 33.18 | 19.81 | 72.75 | 2.310 | 25.209 |
| 350 | 1.982 | 19.98 | 33.34 | 20.01 | 73.30 | 2.675 | 25.607 |
| 400 | 1.981 | 20.10 | 33.45 | 20.14 | 73.66 | 3.043 | 25.932 |
| 450 | 1.980 | 20.19 | 33.52 | 20.23 | 73.90 | 3.412 | 26.215 |
| 500 | 1.979 | 20.25 | 33.57 | 20.29 | 74.08 | 3.782 | 26.472 |
| 600 | 1.979 | 20.33 | 33.64 | 20.38 | 74.32 | 4.524 | 26.936 |
| 700 | 1.978 | 20.38 | 33.68 | 20.43 | 74.46 | 5.268 | 27.365 |

Under 30 K the mesh is too coarse for the few modes that count. By 800 K the strain from warming has passed 1.7% in the mean or 3% in one direction, and a theory of first order gives no value.

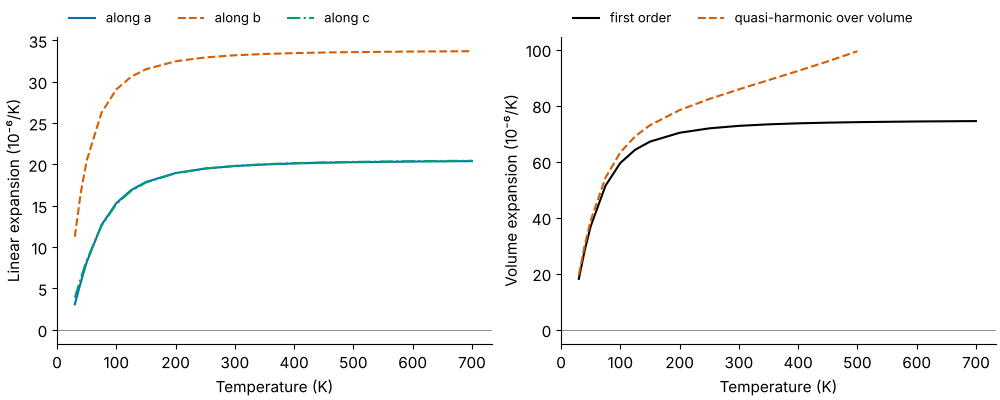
The coefficients of thermal expansion of ordering F2-9, along the conventional cell's axes to first order (left) and of its volume (right). The first-order curves end before the strain from warming passes 1.7% in the mean or 3% in one direction. The quasi-harmonic curve ends where its least free energy leaves the volumes in the fit, or at 1,000 K.

#### The quasi-harmonic approximation over volume

At each of these volumes the cell's shape and the atoms were relaxed in the static potential, and the phonons were calculated again. Energies are in meV per atom, the static one being measured from the static minimum.

| Change (%) | Volume (Å³/atom) | Static energy | Static pressure (GPa) | Lowest mode (THz) | Mean (THz) | Phonons' free energy at 0 K | 300 K | 600 K | 900 K | In the fit |
| --- | --- | --- | --- | --- | --- | --- | --- | --- | --- | --- |
| −3.5 | 26.951 | 4.49 | 1.524 | 0.22 | 3.820 | 23.70 | −44.44 | −198.52 | −392.72 | yes |
| −2.0 | 27.370 | 1.42 | 0.832 | 0.21 | 3.714 | 23.04 | −46.81 | −203.14 | −399.61 | yes |
| −1.0 | 27.649 | 0.35 | 0.404 | 0.21 | 3.648 | 22.63 | −48.29 | −206.05 | −403.95 | yes |
| 0.0 | 27.928 | 0.00 | 0.000 | 0.21 | 3.581 | 22.21 | −49.87 | −209.13 | −408.56 | yes |
| 1.0 | 28.207 | 0.33 | −0.379 | 0.20 | 3.515 | 21.81 | −51.45 | −212.24 | −413.20 | yes |
| 2.0 | 28.487 | 1.31 | −0.735 | 0.20 | 3.450 | 21.40 | −53.07 | −215.40 | −417.93 | yes |
| 3.5 | 28.906 | 3.89 | −1.228 | 0.19 | 3.357 | 20.83 | −55.45 | −220.07 | −424.91 | yes |
| 5.0 | 29.325 | 7.69 | −1.670 | 0.17 | 3.269 | 20.28 | −57.82 | −224.74 | −431.89 | yes |
| 7.0 | 29.883 | 14.42 | −2.171 | 0.20i | 3.160 | 19.60 | −60.92 | −230.83 | −440.97 | no |
| 9.5 | 30.581 | 24.08 | −1.470 | 0.35i | 3.270 | 20.28 | −57.89 | −224.79 | −431.91 | no |

Modes that are imaginary or under 0.1 THz are left out of the sums, and take their entropy with them. So the fit uses the longest run of volumes round the static one in which a real lowest mode keeps a third of its frequency, the share that is left out changes by under 0.05%, the cell relaxed, and the results lie on smooth curves.

The static energy is fitted by a third-order Birch–Murnaghan curve, which gives the calculated pressures within 0.01 GPa, and the phonons' free energy by a parabola, which misses it at 300 K by at most 0.039 meV per atom. Their sum F is least at the equilibrium volume. There B = V·∂²F/∂V², α = (∂s/∂V)/B with s the entropy, and Cp = Cv + T·V·B·α².

| T (K) | Volume (Å³/atom) | B (GPa) | α volume (10⁻⁶/K) | The same to first order | Cp (J/(K mol of atoms)) |
| --- | --- | --- | --- | --- | --- |
| 0 | 28.0967 | 38.3 | 0.0 | 0.0 | 0.000 |
| 50 | 28.1187 | 38.0 | 39.0 | 36.9 | 11.622 |
| 75 | 28.1519 | 37.6 | 54.3 | 51.4 | 16.699 |
| 100 | 28.1934 | 37.2 | 63.3 | 59.5 | 19.693 |
| 125 | 28.2403 | 36.8 | 69.0 | 64.2 | 21.509 |
| 150 | 28.2908 | 36.4 | 73.0 | 67.1 | 22.681 |
| 200 | 28.3982 | 35.5 | 78.4 | 70.3 | 24.080 |
| 250 | 28.5127 | 34.6 | 82.3 | 71.9 | 24.910 |
| 300 | 28.6326 | 33.7 | 85.8 | 72.8 | 25.505 |
| 350 | 28.7584 | 32.8 | 89.1 | 73.3 | 25.993 |
| 400 | 28.8890 | 31.8 | 92.4 | 73.7 | 26.435 |
| 450 | 29.0249 | 30.9 | 95.8 | 73.9 | 26.862 |
| 500 | 29.1673 | 29.9 | 99.4 | 74.1 | 27.293 |

By 600 K the least free energy has left the volumes in the fit, and no value is given.

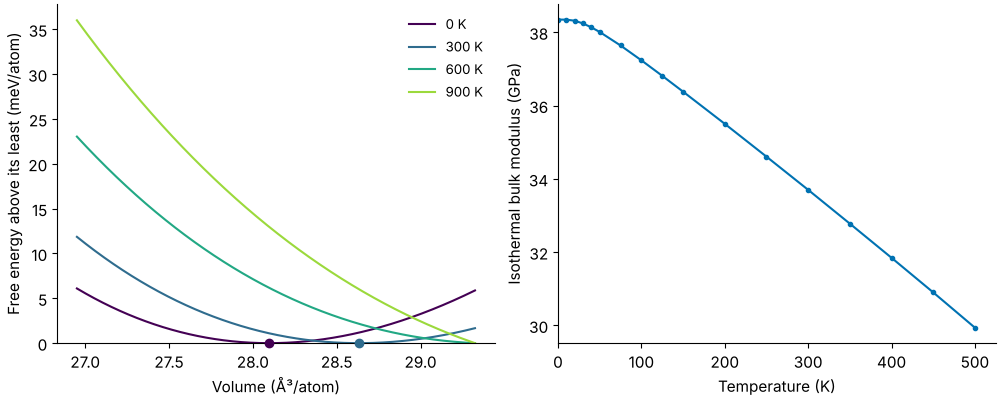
The fitted quasi-harmonic free energy of ordering F2-9 against volume, each curve measured from its own lowest value, with a dot on each minimum that lies inside the range (left). The bulk modulus is the curvature at the minimum (right).

#### Error bars

The first-order calculation was repeated with a supercell of 108 atoms, a mesh of 12×8×4 and strains of ±1.0%. Its lowest mode is 0.27 THz. At 300 K the two runs give the following.

| Run | α along a (10⁻⁶/K) | along b | along c | α volume | γ = αBV/Cv | Static B (GPa) | Cp (J/(K mol of atoms)) | Entropy (J/(K mol of atoms)) |
| --- | --- | --- | --- | --- | --- | --- | --- | --- |
| Main | 19.79 | 33.18 | 19.81 | 72.75 | 1.98 | 39.17 | 25.21 | 41.78 |
| Repeated | 19.09 | 32.69 | 20.80 | 72.55 | 1.98 | 39.14 | 25.20 | 41.79 |

The fit over volume was repeated without an outer volume.

| Fit | B (GPa) | α volume (10⁻⁶/K) |
| --- | --- | --- |
| All volumes | 33.70 | 85.78 |
| Without the smallest | 33.58 | 86.11 |
| Without the largest | 33.55 | 86.79 |

The potential was tested against r²SCAN+rVV10 in a cell of 18 atoms of ordering F2-9, at rest and with every atom moved at random by about 0.06 Å along each axis, one way and then the opposite way. The part of the forces that changes sign is harmonic, and the part that keeps its sign is anharmonic.

| Part | DFT's rms force (eV/Å) | The potential's over DFT's, by least squares | Rms miss |
| --- | --- | --- | --- |
| Harmonic | 0.2885 | 0.99 | 2% |
| Anharmonic | 0.0337 | 1.01 | 3% |

Scaling each set of constants to match DFT gives a further row. The expansion goes as the cubic constants over the square of the harmonic ones, γ as their plain ratio, B as the harmonic ones, and the entropy as −1.5R times their logarithm.

| Value | Source | Arithmetic | Change |
| --- | --- | --- | --- |
| Volume expansion, first order (10⁻⁶/K) | supercell, mesh and strain | 72.55 − 72.75 | −0.20 |
| Volume expansion, first order (10⁻⁶/K) | the two theories | 85.78 − 72.75 | 13.03 |
| Volume expansion, first order (10⁻⁶/K) | the potential against DFT | 72.75 × (0.99²/1.01 − 1) | −2.15 |
| Volume expansion, quasi-harmonic over volume (10⁻⁶/K) | the two theories | 72.75 − 85.78 | −13.03 |
| Volume expansion, quasi-harmonic over volume (10⁻⁶/K) | the fit's range | 86.79 − 85.78 | 1.01 |
| Volume expansion, quasi-harmonic over volume (10⁻⁶/K) | the potential against DFT | 85.78 × (0.99²/1.01 − 1) | −2.54 |
| Grüneisen parameter, αBV/Cv | supercell, mesh and strain | 1.98 − 1.98 | 0.00 |
| Grüneisen parameter, αBV/Cv | the two theories | 13.03 × 0.0273, which is BV/Cv in 10⁶ K | 0.36 |
| Grüneisen parameter, αBV/Cv | the potential against DFT | 1.98 × (0.99/1.01 − 1) | −0.04 |
| Cp (J/(K mol of atoms)) | supercell, mesh and strain | 25.20 − 25.21 | −0.01 |
| Cp (J/(K mol of atoms)) | the expansion's bar | 2 × 13.21/72.75 × 1.05, which is Cp − Cv | 0.38 |
| Vibrational entropy (J/(K mol of atoms)) | supercell, mesh and strain | 41.79 − 41.78 | 0.01 |
| Vibrational entropy (J/(K mol of atoms)) | the potential against DFT | 1.5R × ln 0.99 | −0.13 |
| Static bulk modulus (GPa) | supercell, mesh and strain | 39.14 − 39.17 | −0.03 |
| Static bulk modulus (GPa) | the potential against DFT | 39.17 × (1/0.99 − 1) | 0.40 |
| Bulk modulus, quasi-harmonic over volume (GPa) | the fit's range | 33.55 − 33.70 | −0.15 |
| Bulk modulus, quasi-harmonic over volume (GPa) | the potential against DFT | 33.70 × (1/0.99 − 1) | 0.34 |

A value's bar is the root of the sum of the squares of its changes, and at least one in the last place that is printed.

### Ordering F2-1

The ordering (P2_1/m, 18 atoms) was taken from DFT and relaxed again in the learned potential, since phonons need a structure at rest in the forces that are used. Its volume went from 28.294 to 27.894 Å³ per atom, a change of −1.4%, and the furthest that an atom moved within the cell was 0.006 Å. The conventional cell is then a = 7.975, b = 4.560 and c = 13.808 Å, with α = 90.0°, β = 90.4° and γ = 90.0°.

The force constants come from moving each of the 18 atoms of the primitive cell by ±0.02 Å along three axes, in a supercell of 216 atoms whose shortest repeat is 18.4 Å. On a mesh of 16×10×6 wave vectors, which avoids Γ, the frequencies reach 7.00 THz and average 3.60 THz. The lowest is 0.16 THz, so none is imaginary.

The mesh's modes are spread as follows, per atom of the crystal. Each mode is divided among the elements by their shares of its kinetic energy.

| Frequency (THz) | All | Cl | Br | Sr | Ba |
| --- | --- | --- | --- | --- | --- |
| 0.00 to 0.23 | 0.0007 | 0.0001 | 0.0003 | 0.0002 | 0.0001 |
| 0.23 to 0.47 | 0.0034 | 0.0005 | 0.0012 | 0.0009 | 0.0007 |
| 0.47 to 0.70 | 0.0075 | 0.0012 | 0.0027 | 0.0021 | 0.0016 |
| 0.70 to 0.93 | 0.0142 | 0.0022 | 0.0051 | 0.0039 | 0.0031 |
| 0.93 to 1.17 | 0.0270 | 0.0039 | 0.0095 | 0.0074 | 0.0062 |
| 1.17 to 1.40 | 0.0462 | 0.0061 | 0.0159 | 0.0120 | 0.0122 |
| 1.40 to 1.63 | 0.0685 | 0.0083 | 0.0234 | 0.0187 | 0.0181 |
| 1.63 to 1.87 | 0.1277 | 0.0157 | 0.0406 | 0.0411 | 0.0302 |
| 1.87 to 2.10 | 0.1546 | 0.0154 | 0.0492 | 0.0534 | 0.0367 |
| 2.10 to 2.33 | 0.1892 | 0.0165 | 0.0831 | 0.0564 | 0.0334 |
| 2.33 to 2.57 | 0.2477 | 0.0164 | 0.1469 | 0.0557 | 0.0287 |
| 2.57 to 2.80 | 0.2881 | 0.0175 | 0.1819 | 0.0592 | 0.0294 |
| 2.80 to 3.03 | 0.2631 | 0.0131 | 0.1712 | 0.0506 | 0.0281 |
| 3.03 to 3.27 | 0.2304 | 0.0096 | 0.1370 | 0.0533 | 0.0305 |
| 3.27 to 3.50 | 0.0900 | 0.0062 | 0.0356 | 0.0341 | 0.0140 |
| 3.50 to 3.73 | 0.0921 | 0.0115 | 0.0237 | 0.0406 | 0.0163 |
| 3.73 to 3.97 | 0.0993 | 0.0125 | 0.0148 | 0.0585 | 0.0136 |
| 3.97 to 4.20 | 0.0477 | 0.0049 | 0.0037 | 0.0329 | 0.0062 |
| 4.20 to 4.44 | 0.0168 | 0.0134 | 0.0010 | 0.0020 | 0.0004 |
| 4.44 to 4.67 | 0.1112 | 0.0914 | 0.0102 | 0.0070 | 0.0026 |
| 4.67 to 4.90 | 0.0990 | 0.0826 | 0.0075 | 0.0074 | 0.0014 |
| 4.90 to 5.14 | 0.1645 | 0.1307 | 0.0126 | 0.0185 | 0.0027 |
| 5.14 to 5.37 | 0.1053 | 0.0840 | 0.0062 | 0.0116 | 0.0035 |
| 5.37 to 5.60 | 0.0523 | 0.0404 | 0.0028 | 0.0073 | 0.0017 |
| 5.60 to 5.84 | 0.0539 | 0.0440 | 0.0023 | 0.0068 | 0.0008 |
| 5.84 to 6.07 | 0.0792 | 0.0674 | 0.0032 | 0.0074 | 0.0011 |
| 6.07 to 6.30 | 0.1462 | 0.1303 | 0.0046 | 0.0074 | 0.0038 |
| 6.30 to 6.54 | 0.0817 | 0.0724 | 0.0019 | 0.0044 | 0.0030 |
| 6.54 to 6.77 | 0.0809 | 0.0721 | 0.0015 | 0.0048 | 0.0025 |
| 6.77 to 7.00 | 0.0116 | 0.0098 | 0.0002 | 0.0010 | 0.0006 |

#### Heat capacity and entropy

With x = hν/kT, a mode adds k·x²eˣ/(eˣ − 1)² to the heat capacity, k[x/(eˣ − 1) − ln(1 − e⁻ˣ)] to the entropy, and hν/2 + kT ln(1 − e⁻ˣ) to the free energy. These are averaged over the mesh, and given per atom. The mean square frequency is 15.33 THz², which corresponds to a Debye temperature of (h/k)·√(5⟨ν²⟩/3) = 243 K.

| T (K) | Free energy (meV) | Energy (meV) | Entropy (k) | Cv (k) | Cv (J/(g K)) |
| --- | --- | --- | --- | --- | --- |
| 0 | 22.32 | 22.32 | 0.0000 | 0.0000 | 0.0000 |
| 30 | 22.16 | 22.80 | 0.2467 | 0.6276 | 0.0713 |
| 40 | 21.85 | 23.51 | 0.4818 | 1.0196 | 0.1158 |
| 50 | 21.32 | 24.54 | 0.7471 | 1.3604 | 0.1546 |
| 75 | 18.98 | 28.18 | 1.4241 | 1.9661 | 0.2234 |
| 100 | 15.23 | 32.83 | 2.0423 | 2.3168 | 0.2632 |
| 125 | 10.23 | 38.06 | 2.5834 | 2.5241 | 0.2868 |
| 150 | 4.15 | 43.65 | 3.0559 | 2.6528 | 0.3014 |
| 200 | −10.78 | 55.42 | 3.8410 | 2.7943 | 0.3175 |
| 250 | −28.73 | 67.63 | 4.4729 | 2.8651 | 0.3255 |
| 300 | −49.17 | 80.07 | 4.9991 | 2.9050 | 0.3301 |
| 350 | −71.70 | 92.64 | 5.4489 | 2.9296 | 0.3328 |
| 400 | −96.05 | 105.30 | 5.8413 | 2.9458 | 0.3347 |
| 450 | −121.98 | 118.02 | 6.1889 | 2.9570 | 0.3360 |
| 500 | −149.33 | 130.78 | 6.5009 | 2.9651 | 0.3369 |
| 600 | −207.75 | 156.38 | 7.0425 | 2.9757 | 0.3381 |
| 700 | −270.47 | 182.05 | 7.5017 | 2.9821 | 0.3388 |
| 800 | −336.87 | 207.77 | 7.9002 | 2.9863 | 0.3393 |
| 900 | −406.49 | 233.51 | 8.2521 | 2.9891 | 0.3396 |
| 1000 | −478.98 | 259.28 | 8.5672 | 2.9912 | 0.3398 |

#### Stiffness

The cell was strained by ±0.6% in each of the six Voigt directions, with shears as engineering strains, and its atoms were relaxed each time. x, y and z are the Cartesian axes in which the conventional cell's unit vectors are a = (1.000, 0.000, 0.000), b = (0.000, 1.000, 0.000), c = (−0.007, 0.000, 1.000). Stresses are in GPa, and positive in tension.

| Strain | xx | yy | zz | yz | xz | xy | Energy (meV/atom) | Largest shift (Å) |
| --- | --- | --- | --- | --- | --- | --- | --- | --- |
| +xx | 0.385 | 0.171 | 0.160 | 0.000 | 0.004 | 0.000 | 0.203 | 0.005 |
| −xx | −0.403 | −0.179 | −0.166 | 0.000 | −0.004 | 0.000 | 0.209 | 0.005 |
| +yy | 0.172 | 0.314 | 0.169 | 0.000 | −0.009 | 0.000 | 0.165 | 0.008 |
| −yy | −0.178 | −0.327 | −0.177 | 0.000 | 0.008 | 0.000 | 0.170 | 0.007 |
| +zz | 0.160 | 0.169 | 0.383 | 0.000 | 0.000 | 0.000 | 0.202 | 0.005 |
| −zz | −0.166 | −0.178 | −0.404 | 0.000 | 0.001 | 0.000 | 0.209 | 0.005 |
| +yz | −0.001 | −0.003 | −0.002 | 0.130 | 0.000 | −0.008 | 0.068 | 0.005 |
| −yz | −0.001 | −0.003 | −0.002 | −0.130 | 0.000 | 0.008 | 0.068 | 0.005 |
| +xz | 0.003 | −0.009 | −0.002 | 0.000 | 0.113 | 0.000 | 0.059 | 0.006 |
| −xz | −0.006 | 0.007 | −0.002 | 0.000 | −0.113 | 0.000 | 0.059 | 0.006 |
| +xy | −0.002 | −0.002 | −0.001 | −0.008 | 0.000 | 0.131 | 0.069 | 0.004 |
| −xy | −0.002 | −0.002 | −0.001 | 0.008 | 0.000 | −0.131 | 0.069 | 0.004 |

Each column of the stiffness is the difference between two such stresses over 0.012. So C₁₁ = (0.385 − (−0.403))/0.012 = 65.7 GPa. Making the matrix symmetric and giving it the relaxed structure's symmetry changes no entry by more than 0.1 GPa.

| C (GPa) | xx | yy | zz | yz | xz | xy |
| --- | --- | --- | --- | --- | --- | --- |
| xx | 65.7 | 29.2 | 27.1 | 0.0 | 0.7 | 0.0 |
| yy | 29.2 | 53.4 | 28.9 | 0.0 | −1.4 | 0.0 |
| zz | 27.1 | 28.9 | 65.6 | 0.0 | 0.0 | 0.0 |
| yz | 0.0 | 0.0 | 0.0 | 21.7 | 0.0 | −1.3 |
| xz | 0.7 | −1.4 | 0.0 | 0.0 | 18.8 | 0.0 |
| xy | 0.0 | 0.0 | 0.0 | −1.3 | 0.0 | 21.9 |

Its least eigenvalue is 18.6 GPa, so it resists every strain. Its inverse is the compliance S, and one over the sum of S's upper left nine entries is the static bulk modulus under even pressure, 39.2 GPa.

#### Grüneisen parameters

The force constants were calculated again in each of the twelve strained cells. A mode with eigenvector e and angular frequency ω then has γᵢ = −⟨e|∂D/∂εᵢ|e⟩/(2ω²) = −∂ln ω/∂εᵢ, where D is the dynamical matrix, and its volume parameter is the mean of γ along x, y and z. The optical modes at Γ are these. Each tensor is given the relaxed structure's symmetry, since a supercell can have less. Modes within 0.005 THz share their mean. No separate long-range electric term is added to the phonons, so the splitting of longitudinal from transverse optical modes is missing at Γ and rough near it.

| Mode | THz | Mostly | γ xx | γ yy | γ zz | γ volume |
| --- | --- | --- | --- | --- | --- | --- |
| 4 | 1.36 | Ba 56% | 1.55 | 3.86 | 3.15 | 2.85 |
| 5 | 1.40 | Br 36% | 2.52 | 0.75 | 3.01 | 2.09 |
| 6 | 1.62 | Sr 57% | 0.74 | 2.76 | 2.63 | 2.04 |
| 7 | 1.68 | Sr 43% | 1.07 | 1.11 | 1.68 | 1.29 |
| 8 | 1.96 | Ba 57% | 2.37 | 3.12 | 1.60 | 2.36 |
| 9 | 1.99 | Sr 60% | 1.75 | 1.61 | 2.71 | 2.02 |
| 10 | 2.12 | Sr 64% | 1.77 | 2.95 | 1.71 | 2.14 |
| 11 | 2.20 | Br 58% | 1.92 | 2.00 | 4.51 | 2.81 |
| 12 | 2.24 | Br 85% | 2.19 | 1.81 | 2.96 | 2.32 |
| 13 | 2.31 | Sr 89% | 2.07 | 3.58 | 1.66 | 2.44 |
| 14 | 2.37 | Br 78% | 0.74 | 2.22 | 4.10 | 2.36 |
| 15 | 2.63 | Br 74% | 1.89 | 4.04 | 3.06 | 2.99 |
| 16 | 2.65 | Br 91% | 2.50 | 2.59 | 2.22 | 2.44 |
| 17 | 2.69 | Br 90% | 2.90 | 3.17 | 1.60 | 2.56 |
| 18 | 2.80 | Br 58% | 3.48 | 3.21 | 1.79 | 2.83 |
| 19 | 2.82 | Br 80% | 2.07 | 2.27 | 2.20 | 2.18 |
| 20 | 2.82 | Br 98% | 2.07 | 2.27 | 2.20 | 2.18 |
| 21 | 2.85 | Br 63% | 3.34 | 2.78 | 1.52 | 2.55 |
| 22 | 2.86 | Br 76% | 3.34 | 2.78 | 1.52 | 2.55 |
| 23 | 2.92 | Br 96% | 2.10 | 2.65 | 2.12 | 2.29 |
| 24 | 2.93 | Br 76% | 2.12 | 1.03 | 2.16 | 1.77 |
| 25 | 3.06 | Br 65% | 2.53 | 3.01 | 1.57 | 2.37 |
| 26 | 3.08 | Br 65% | 2.61 | 1.30 | 2.42 | 2.11 |
| 27 | 3.18 | Ba 46% | 2.53 | 1.07 | 1.71 | 1.77 |
| 28 | 3.20 | Br 65% | 2.68 | 3.68 | 1.74 | 2.70 |
| 29 | 3.25 | Br 55% | 1.99 | 1.57 | 1.71 | 1.76 |
| 30 | 3.31 | Ba 40% | 2.25 | 1.40 | 1.09 | 1.58 |
| 31 | 3.36 | Sr 63% | 1.98 | 1.41 | 2.41 | 1.93 |
| 32 | 3.36 | Sr 51% | 1.98 | 1.41 | 2.41 | 1.93 |
| 33 | 3.43 | Sr 84% | 2.18 | 1.17 | 2.02 | 1.79 |
| 34 | 3.44 | Sr 47% | 2.18 | 1.17 | 2.02 | 1.79 |
| 35 | 3.84 | Br 49% | 0.85 | 1.06 | 1.76 | 1.22 |
| 36 | 4.17 | Sr 74% | 2.01 | 1.00 | 1.11 | 1.37 |
| 37 | 4.32 | Cl 97% | 1.67 | 2.26 | 1.16 | 1.69 |
| 38 | 4.62 | Cl 78% | 2.96 | 0.41 | 1.66 | 1.68 |
| 39 | 4.68 | Cl 88% | 1.26 | 2.22 | 2.08 | 1.85 |
| 40 | 4.95 | Cl 74% | 1.78 | 2.61 | 1.57 | 1.99 |
| 41 | 4.99 | Cl 82% | 1.78 | 1.92 | 2.29 | 2.00 |
| 42 | 4.99 | Cl 90% | 1.78 | 1.92 | 2.29 | 2.00 |
| 43 | 5.23 | Cl 80% | 0.95 | 1.63 | 2.15 | 1.58 |
| 44 | 5.29 | Cl 89% | 2.16 | 1.02 | 1.19 | 1.45 |
| 45 | 5.37 | Cl 78% | 1.23 | 1.37 | 2.22 | 1.61 |
| 46 | 5.45 | Cl 71% | 1.61 | 1.41 | 2.24 | 1.75 |
| 47 | 5.54 | Cl 84% | 2.58 | 1.28 | 1.78 | 1.88 |
| 48 | 5.79 | Cl 91% | 1.76 | 1.63 | 1.42 | 1.61 |
| 49 | 5.99 | Cl 88% | 1.28 | 1.34 | 1.95 | 1.52 |
| 50 | 6.06 | Cl 92% | 1.18 | 1.40 | 2.79 | 1.79 |
| 51 | 6.52 | Cl 89% | 2.28 | 1.17 | 1.59 | 1.68 |
| 52 | 6.57 | Cl 90% | 1.41 | 1.06 | 2.03 | 1.50 |
| 53 | 6.58 | Cl 95% | 2.14 | 1.19 | 1.28 | 1.54 |
| 54 | 6.65 | Cl 77% | 0.94 | 1.26 | 1.93 | 1.38 |

Over the whole mesh, with the branches numbered by frequency at each wave vector:

| Branch | Range (THz) | Mean γ | Its standard deviation | Heat capacity at 300 K (k) | Mostly |
| --- | --- | --- | --- | --- | --- |
| 1 | 0.16 to 1.77 | 2.45 | 0.50 | 0.997 | Br 32% |
| 2 | 0.21 to 1.82 | 2.27 | 0.36 | 0.996 | Br 31% |
| 3 | 0.40 to 1.94 | 2.16 | 0.38 | 0.995 | Br 35% |
| 4 | 0.93 to 2.00 | 2.08 | 0.30 | 0.994 | Br 36% |
| 5 | 1.16 to 2.03 | 2.15 | 0.22 | 0.993 | Br 36% |
| 6 | 1.57 to 2.09 | 2.15 | 0.25 | 0.993 | Br 33% |
| 7 | 1.68 to 2.17 | 2.05 | 0.26 | 0.992 | Br 34% |
| 8 | 1.76 to 2.23 | 1.97 | 0.28 | 0.991 | Br 35% |
| 9 | 1.82 to 2.29 | 2.04 | 0.30 | 0.991 | Br 37% |
| 10 | 1.96 to 2.36 | 2.03 | 0.25 | 0.990 | Br 42% |
| 11 | 2.00 to 2.42 | 2.20 | 0.27 | 0.989 | Br 46% |
| 12 | 2.13 to 2.45 | 2.17 | 0.28 | 0.989 | Br 49% |
| 13 | 2.17 to 2.51 | 2.22 | 0.30 | 0.988 | Br 54% |
| 14 | 2.22 to 2.56 | 2.28 | 0.27 | 0.987 | Br 57% |
| 15 | 2.33 to 2.62 | 2.28 | 0.29 | 0.987 | Br 61% |
| 16 | 2.42 to 2.65 | 2.27 | 0.25 | 0.986 | Br 64% |
| 17 | 2.48 to 2.70 | 2.30 | 0.31 | 0.986 | Br 62% |
| 18 | 2.54 to 2.77 | 2.29 | 0.31 | 0.985 | Br 62% |
| 19 | 2.58 to 2.81 | 2.32 | 0.31 | 0.985 | Br 63% |
| 20 | 2.61 to 2.84 | 2.33 | 0.25 | 0.984 | Br 65% |
| 21 | 2.65 to 2.86 | 2.33 | 0.28 | 0.984 | Br 65% |
| 22 | 2.66 to 2.90 | 2.26 | 0.29 | 0.983 | Br 66% |
| 23 | 2.74 to 2.94 | 2.24 | 0.28 | 0.983 | Br 66% |
| 24 | 2.75 to 2.97 | 2.19 | 0.25 | 0.982 | Br 66% |
| 25 | 2.85 to 3.06 | 2.16 | 0.21 | 0.982 | Br 64% |
| 26 | 2.87 to 3.09 | 2.16 | 0.19 | 0.981 | Br 61% |
| 27 | 2.97 to 3.14 | 2.16 | 0.21 | 0.980 | Br 60% |
| 28 | 3.00 to 3.25 | 2.20 | 0.19 | 0.979 | Br 59% |
| 29 | 3.11 to 3.28 | 2.14 | 0.19 | 0.979 | Br 60% |
| 30 | 3.13 to 3.32 | 2.01 | 0.19 | 0.978 | Br 58% |
| 31 | 3.18 to 3.55 | 1.87 | 0.24 | 0.976 | Br 41% |
| 32 | 3.25 to 3.72 | 1.70 | 0.27 | 0.975 | Sr 40% |
| 33 | 3.45 to 3.86 | 1.52 | 0.15 | 0.972 | Sr 53% |
| 34 | 3.46 to 3.95 | 1.58 | 0.15 | 0.971 | Sr 52% |
| 35 | 3.70 to 4.17 | 1.42 | 0.15 | 0.968 | Sr 56% |
| 36 | 3.82 to 4.29 | 1.53 | 0.10 | 0.966 | Sr 68% |
| 37 | 4.32 to 4.58 | 1.73 | 0.04 | 0.958 | Cl 85% |
| 38 | 4.55 to 4.73 | 1.73 | 0.06 | 0.956 | Cl 81% |
| 39 | 4.57 to 4.88 | 1.70 | 0.09 | 0.954 | Cl 84% |
| 40 | 4.62 to 5.03 | 1.79 | 0.20 | 0.952 | Cl 82% |
| 41 | 4.85 to 5.15 | 1.92 | 0.13 | 0.949 | Cl 81% |
| 42 | 4.89 to 5.20 | 1.89 | 0.14 | 0.948 | Cl 80% |
| 43 | 4.98 to 5.24 | 1.71 | 0.11 | 0.946 | Cl 80% |
| 44 | 5.03 to 5.33 | 1.75 | 0.08 | 0.945 | Cl 79% |
| 45 | 5.26 to 5.48 | 1.78 | 0.13 | 0.941 | Cl 79% |
| 46 | 5.30 to 5.77 | 1.73 | 0.12 | 0.937 | Cl 78% |
| 47 | 5.54 to 5.93 | 1.68 | 0.10 | 0.931 | Cl 81% |
| 48 | 5.80 to 6.11 | 1.62 | 0.09 | 0.928 | Cl 86% |
| 49 | 5.99 to 6.18 | 1.60 | 0.07 | 0.924 | Cl 89% |
| 50 | 6.06 to 6.30 | 1.60 | 0.11 | 0.923 | Cl 88% |
| 51 | 6.19 to 6.51 | 1.56 | 0.11 | 0.919 | Cl 88% |
| 52 | 6.22 to 6.65 | 1.59 | 0.08 | 0.917 | Cl 88% |
| 53 | 6.49 to 6.79 | 1.52 | 0.04 | 0.913 | Cl 91% |
| 54 | 6.51 to 7.00 | 1.49 | 0.04 | 0.910 | Cl 89% |

#### Expansion to first order

Warming at a fixed cell builds up a thermal pressure, positive in compression, whose slope with temperature is Σ c·γᵢ/V over the modes, where c is a mode's heat capacity. Letting the cell yield turns that into α = S·Σ c·γ/V. At 300 K, Cv = 2.9050 k per atom and V = 27.894 Å³ per atom, so Cv/V = 1.4379 MPa/K.

| Direction | γ, weighted by heat capacity | Thermal pressure's slope (MPa/K) | α (10⁻⁶/K) |
| --- | --- | --- | --- |
| xx | 1.941 | 2.791 | 20.21 |
| yy | 1.938 | 2.787 | 28.47 |
| zz | 2.019 | 2.903 | 23.34 |
| yz | 0.000 | 0.000 | 0.00 |
| xz | −0.036 | −0.051 | −1.36 |
| xy | 0.000 | 0.000 | 0.00 |

The first three add up to a volume coefficient of 72.0×10⁻⁶/K, and the shears are engineering strains. The tensor's principal values are 20.1, 23.5, 28.5×10⁻⁶/K. Zero-point motion alone swells the static cell by 0.61% in volume. The heat capacity at constant pressure adds T·V·α·C·α, which is 0.1234 k per atom at 300 K.

| T (K) | γ = αBV/Cv | α along a (10⁻⁶/K) | along b | along c | α volume | Volume over the static one (%) | Cp (J/(K mol of atoms)) |
| --- | --- | --- | --- | --- | --- | --- | --- |
| 30 | 2.159 | 3.79 | 8.08 | 5.26 | 17.12 | 0.620 | 5.224 |
| 40 | 2.124 | 6.51 | 12.64 | 8.23 | 27.37 | 0.642 | 8.497 |
| 50 | 2.092 | 8.94 | 16.21 | 10.82 | 35.96 | 0.674 | 11.354 |
| 75 | 2.036 | 13.32 | 21.68 | 15.58 | 50.57 | 0.784 | 16.474 |
| 100 | 2.006 | 15.88 | 24.42 | 18.43 | 58.73 | 0.922 | 19.490 |
| 125 | 1.990 | 17.40 | 25.92 | 20.15 | 63.46 | 1.075 | 21.318 |
| 150 | 1.980 | 18.35 | 26.81 | 21.22 | 66.37 | 1.238 | 22.492 |
| 200 | 1.970 | 19.39 | 27.76 | 22.42 | 69.55 | 1.578 | 23.871 |
| 250 | 1.965 | 19.91 | 28.22 | 23.01 | 71.13 | 1.931 | 24.655 |
| 300 | 1.962 | 20.21 | 28.47 | 23.35 | 72.02 | 2.289 | 25.179 |
| 350 | 1.960 | 20.39 | 28.63 | 23.56 | 72.57 | 2.650 | 25.573 |
| 400 | 1.959 | 20.51 | 28.73 | 23.70 | 72.93 | 3.014 | 25.896 |
| 450 | 1.959 | 20.59 | 28.80 | 23.79 | 73.18 | 3.379 | 26.175 |
| 500 | 1.958 | 20.65 | 28.85 | 23.86 | 73.36 | 3.746 | 26.427 |
| 600 | 1.957 | 20.73 | 28.92 | 23.95 | 73.60 | 4.481 | 26.884 |
| 700 | 1.957 | 20.78 | 28.96 | 24.01 | 73.74 | 5.217 | 27.304 |

Under 30 K the mesh is too coarse for the few modes that count. By 800 K the strain from warming has passed 1.7% in the mean or 3% in one direction, and a theory of first order gives no value.

#### The quasi-harmonic approximation over volume

At each of these volumes the cell's shape and the atoms were relaxed in the static potential, and the phonons were calculated again. Energies are in meV per atom, the static one being measured from the static minimum.

| Change (%) | Volume (Å³/atom) | Static energy | Static pressure (GPa) | Lowest mode (THz) | Mean (THz) | Phonons' free energy at 0 K | 300 K | 600 K | 900 K | In the fit |
| --- | --- | --- | --- | --- | --- | --- | --- | --- | --- | --- |
| −3.5 | 26.917 | 4.49 | 1.526 | 0.18 | 3.839 | 23.81 | −43.79 | −197.23 | −390.78 | yes |
| −2.0 | 27.336 | 1.42 | 0.833 | 0.17 | 3.735 | 23.17 | −46.05 | −201.65 | −397.38 | yes |
| −1.0 | 27.615 | 0.35 | 0.403 | 0.17 | 3.666 | 22.74 | −47.59 | −204.66 | −401.88 | yes |
| 0.0 | 27.894 | 0.00 | 0.000 | 0.16 | 3.599 | 22.32 | −49.17 | −207.75 | −406.49 | yes |
| 1.0 | 28.173 | 0.33 | −0.380 | 0.15 | 3.533 | 21.92 | −50.72 | −210.78 | −411.02 | yes |
| 2.0 | 28.452 | 1.31 | −0.737 | 0.14 | 3.470 | 21.53 | −52.24 | −213.77 | −415.48 | yes |
| 3.5 | 28.870 | 3.89 | −1.233 | 0.13 | 3.377 | 20.95 | −54.60 | −218.39 | −422.40 | yes |
| 5.0 | 29.288 | 7.71 | −1.680 | 0.11 | 3.287 | 20.39 | −56.97 | −223.06 | −429.37 | yes |
| 7.0 | 29.846 | 14.48 | −2.196 | 0.05 | 3.175 | 19.69 | −60.13 | −229.28 | −438.67 | no |
| 9.5 | 30.544 | 22.09 | −1.179 | 0.13 | 3.341 | 20.73 | −56.07 | −221.29 | −426.73 | no |

Modes that are imaginary or under 0.1 THz are left out of the sums, and take their entropy with them. So the fit uses the longest run of volumes round the static one in which a real lowest mode keeps a third of its frequency, the share that is left out changes by under 0.05%, the cell relaxed, and the results lie on smooth curves.

The static energy is fitted by a third-order Birch–Murnaghan curve, which gives the calculated pressures within 0.01 GPa, and the phonons' free energy by a parabola, which misses it at 300 K by at most 0.021 meV per atom. Their sum F is least at the equilibrium volume. There B = V·∂²F/∂V², α = (∂s/∂V)/B with s the entropy, and Cp = Cv + T·V·B·α².

| T (K) | Volume (Å³/atom) | B (GPa) | α volume (10⁻⁶/K) | The same to first order | Cp (J/(K mol of atoms)) |
| --- | --- | --- | --- | --- | --- |
| 0 | 28.0620 | 38.4 | 0.0 | 0.0 | 0.000 |
| 50 | 28.0822 | 38.1 | 37.5 | 36.0 | 11.523 |
| 75 | 28.1148 | 37.8 | 52.9 | 50.6 | 16.644 |
| 100 | 28.1551 | 37.4 | 61.9 | 58.7 | 19.651 |
| 125 | 28.2007 | 37.0 | 67.5 | 63.5 | 21.472 |
| 150 | 28.2499 | 36.6 | 71.4 | 66.4 | 22.644 |
| 200 | 28.3548 | 35.7 | 76.6 | 69.6 | 24.039 |
| 250 | 28.4669 | 34.9 | 80.4 | 71.1 | 24.862 |
| 300 | 28.5836 | 34.0 | 83.6 | 72.0 | 25.445 |
| 350 | 28.7057 | 33.1 | 86.7 | 72.6 | 25.919 |
| 400 | 28.8326 | 32.3 | 89.7 | 72.9 | 26.344 |
| 450 | 28.9642 | 31.4 | 92.8 | 73.2 | 26.749 |
| 500 | 29.1011 | 30.4 | 96.1 | 73.4 | 27.154 |

By 600 K the least free energy has left the volumes in the fit, and no value is given.

#### Error bars

The first-order calculation was repeated with a supercell of 108 atoms, a mesh of 12×8×4 and strains of ±1.0%. Its lowest mode is 0.26 THz. At 300 K the two runs give the following.

| Run | α along a (10⁻⁶/K) | along b | along c | α volume | γ = αBV/Cv | Static B (GPa) | Cp (J/(K mol of atoms)) | Entropy (J/(K mol of atoms)) |
| --- | --- | --- | --- | --- | --- | --- | --- | --- |
| Main | 20.21 | 28.47 | 23.35 | 72.02 | 1.96 | 39.17 | 25.18 | 41.57 |
| Repeated | 19.91 | 31.16 | 20.89 | 71.96 | 1.96 | 39.19 | 25.18 | 41.58 |

The fit over volume was repeated without an outer volume.

| Fit | B (GPa) | α volume (10⁻⁶/K) |
| --- | --- | --- |
| All volumes | 34.02 | 83.62 |
| Without the smallest | 34.14 | 83.25 |
| Without the largest | 34.16 | 83.14 |

The potential was tested against r²SCAN+rVV10 in a cell of 18 atoms of ordering F2-1, at rest and with every atom moved at random by about 0.06 Å along each axis, one way and then the opposite way. The part of the forces that changes sign is harmonic, and the part that keeps its sign is anharmonic.

| Part | DFT's rms force (eV/Å) | The potential's over DFT's, by least squares | Rms miss |
| --- | --- | --- | --- |
| Harmonic | 0.1917 | 0.97 | 4% |
| Anharmonic | 0.0321 | 1.01 | 4% |

Scaling each set of constants to match DFT gives a further row. The expansion goes as the cubic constants over the square of the harmonic ones, γ as their plain ratio, B as the harmonic ones, and the entropy as −1.5R times their logarithm.

| Value | Source | Arithmetic | Change |
| --- | --- | --- | --- |
| Volume expansion, first order (10⁻⁶/K) | supercell, mesh and strain | 71.96 − 72.02 | −0.06 |
| Volume expansion, first order (10⁻⁶/K) | the two theories | 83.62 − 72.02 | 11.60 |
| Volume expansion, first order (10⁻⁶/K) | the potential against DFT | 72.02 × (0.97²/1.01 − 1) | −4.93 |
| Volume expansion, quasi-harmonic over volume (10⁻⁶/K) | the two theories | 72.02 − 83.62 | −11.60 |
| Volume expansion, quasi-harmonic over volume (10⁻⁶/K) | the fit's range | 83.14 − 83.62 | −0.48 |
| Volume expansion, quasi-harmonic over volume (10⁻⁶/K) | the potential against DFT | 83.62 × (0.97²/1.01 − 1) | −5.72 |
| Grüneisen parameter, αBV/Cv | supercell, mesh and strain | 1.96 − 1.96 | 0.00 |
| Grüneisen parameter, αBV/Cv | the two theories | 11.60 × 0.0272, which is BV/Cv in 10⁶ K | 0.32 |
| Grüneisen parameter, αBV/Cv | the potential against DFT | 1.96 × (0.97/1.01 − 1) | −0.08 |
| Cp (J/(K mol of atoms)) | supercell, mesh and strain | 25.18 − 25.18 | 0.00 |
| Cp (J/(K mol of atoms)) | the expansion's bar | 2 × 12.60/72.02 × 1.03, which is Cp − Cv | 0.36 |
| Vibrational entropy (J/(K mol of atoms)) | supercell, mesh and strain | 41.58 − 41.57 | 0.01 |
| Vibrational entropy (J/(K mol of atoms)) | the potential against DFT | 1.5R × ln 0.97 | −0.38 |
| Static bulk modulus (GPa) | supercell, mesh and strain | 39.19 − 39.17 | 0.02 |
| Static bulk modulus (GPa) | the potential against DFT | 39.17 × (1/0.97 − 1) | 1.21 |
| Bulk modulus, quasi-harmonic over volume (GPa) | the fit's range | 34.16 − 34.02 | 0.14 |
| Bulk modulus, quasi-harmonic over volume (GPa) | the potential against DFT | 34.02 × (1/0.97 − 1) | 1.05 |

A value's bar is the root of the sum of the squares of its changes, and at least one in the last place that is printed.

### The polymorph's values

| At 300 K | Value | Error bar | The bar covers | Spread among orderings |
| --- | --- | --- | --- | --- |
| Volume expansion, first order (10⁻⁶/K) | 72.5 | ±13.0 | supercell, mesh and strain; the two theories; the potential against DFT | 0.3 |
| Volume expansion, quasi-harmonic over volume (10⁻⁶/K) | 85.2 | ±13.2 | the two theories; the fit's range; the potential against DFT | 1.0 |
| Grüneisen parameter, αBV/Cv | 1.98 | ±0.35 | supercell, mesh and strain; the two theories; the potential against DFT | 0.01 |
| Cp (J/(K mol of atoms)) | 25.20 | ±0.37 | supercell, mesh and strain; the expansion's bar | 0.01 |
| Vibrational entropy (J/(K mol of atoms)) | 41.72 | ±0.20 | supercell, mesh and strain; the potential against DFT | 0.10 |
| Static bulk modulus (GPa) | 39.2 | ±0.6 | supercell, mesh and strain; the potential against DFT | 0.0 |
| Bulk modulus, quasi-harmonic over volume (GPa) | 33.8 | ±0.6 | the fit's range; the potential against DFT | 0.1 |
| Cp (J/(g K)) | 0.344 | ±0.005 | supercell, mesh and strain; the expansion's bar | 0.000 |
| Debye temperature of the hot limit, from the mean square frequency (K) | 242 | not calculated | nothing | 0 |

The linear expansion of ordering F2-9 at 300 K, to first order and in 10⁻⁶/K, is:

| Run | Along a | Along b | Along c | Least principal value | Middle | Greatest |
| --- | --- | --- | --- | --- | --- | --- |
| Main | 19.8 | 33.2 | 19.8 | 17.2 | 22.3 | 33.2 |
| Repeated with other settings | 19.1 | 32.7 | 20.8 | 17.0 | 22.9 | 32.7 |

As a test, six supercells were drawn from the harmonic phonons' own distribution of displacements, with zero-point motion. This is the rms force that the harmonic constants miss in them, as a share of the whole, at the first of 100, 300 and 600 K where it passes 40%. A large share need not shift an element's mean frequency much.

| T (K) | All atoms of ordering F2-9 | Cl | Br | Sr | Ba |
| --- | --- | --- | --- | --- | --- |
| 600 | 43% | 34% | 48% | 50% | 38% |

| T (K) | All atoms of ordering F2-1 | Cl | Br | Sr | Ba |
| --- | --- | --- | --- | --- | --- |
| 600 | 42% | 38% | 41% | 48% | 36% |

Each error bar is the weighted mean of the orderings' own. No bar covers anharmonicity beyond the quasi-harmonic level or the functional's error. The test against DFT enters only as overall ratios of the forces in a fixed cell, and strains nothing, so the potential's error can be far over these bars, most of all in the bulk modulus. In ordering F2-9 43% of the rms force at 600 K isn't harmonic, so its values at that temperature and above are rough. In ordering F2-1 42% of the rms force at 600 K isn't harmonic, so its values at that temperature and above are rough. No separate long-range electric term is added to the phonons, so the splitting of longitudinal from transverse optical modes is missing at Γ and rough near it. Values above room temperature assume that the phase survives.

## Powder patterns and thermal motion of polymorph F2

DFT here is VASP in r²SCAN+rVV10.

The phonons here are calculated in the learned interatomic potential that was used for the structure search.

A powder pattern is how a laboratory would recognise the phase. The lines' places follow from the cell by Bragg's law, λ = 2d sin θ, and their strengths from the structure factor F = Σ f·exp(−2π² g·U·g)·exp(2πi g·r), summed over the atoms. Here g is the reciprocal vector of length 1/d, r an atom's place, U its tensor of mean square displacements, and f its scattering strength. For X-rays f starts at the atomic number and falls with sin θ/λ, and for neutrons it's a fixed length, which doesn't grow with the atomic number. Both come from standard tables for neutral, natural atoms. The wavelength is set to λ = 1.5406 Å (copper Kα₁) throughout.

Polymorph F2 is an ensemble of orderings. Patterns were simulated for ordering F2-9 (P2_1/m, 18 atoms) and ordering F2-1 (P2_1/m, 18 atoms), which stand for 71% and 28% of its weight at 300 K, each for itself and for any uncalculated orderings that are assigned to it. The drawn pattern is their sum with those weights. Each is a periodic ordering, so disorder within a crystal isn't included.

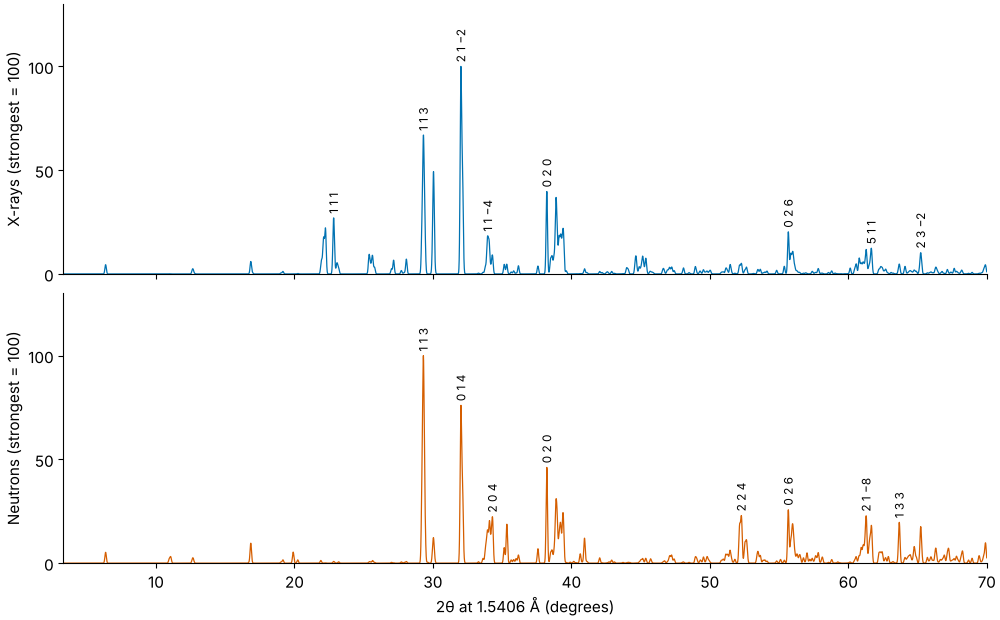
The calculated powder pattern of ordering F2-9 and ordering F2-1, added by their weights as separate crystallites, for X-rays (top) and neutrons (bottom). Lines are given a full width of 0.12°, and some strong peaks are labelled, in the conventional cell of ordering F2-9, by the reflection that adds the most at their top.

### Ordering F2-9

DFT's static cell, in P2_1/m, has a = 7.941, b = 4.657 and c = 13.792 Å, with α = 90.0°, β = 90.3° and γ = 90.0°. The thermal strain comes from the learned potential's phonons in twelve strained cells. To first order it is the elastic compliance times Σ E·γ/V, where E is a mode's energy with its zero-point part, γ its Grüneisen tensor and V the volume. At 300 K that gives 0.64%, 1.03% and 0.64% along a, b and c. The cell then has a = 7.991, b = 4.705 and c = 13.881 Å, with α = 90.0°, β = 90.4° and γ = 90.0°, which is 2.3% larger in volume. The fractional coordinates are left as DFT's.

#### Thermal motion

An atom of mass m has U = Σ E·e·e*/(m·ω²), averaged over the mesh's wave vectors and summed over the branches, where E is a mode's energy with its zero-point part and e the atom's part of its eigenvector. These come from the learned potential's harmonic phonons, on a mesh of 16×10×6. A finite mesh misses a little of the longest waves' motion. At 300 K the distinct sites have the following, in Å², with B = 8π²U for the mean.

| Element and Wyckoff letter | x | y | z | Least U | Middle | Greatest | Mean U | B |
| --- | --- | --- | --- | --- | --- | --- | --- | --- |
| Cl e | 0.3483 | 0.7500 | 0.9500 | 0.0130 | 0.0135 | 0.0147 | 0.0137 | 1.09 |
| Cl e | 0.8670 | 0.7500 | 0.6995 | 0.0117 | 0.0153 | 0.0160 | 0.0144 | 1.13 |
| Cl e | 0.4865 | 0.7500 | 0.5894 | 0.0123 | 0.0134 | 0.0139 | 0.0132 | 1.04 |
| Br e | 0.4794 | 0.7500 | 0.2179 | 0.0134 | 0.0142 | 0.0167 | 0.0148 | 1.17 |
| Br e | 0.9650 | 0.7500 | 0.1248 | 0.0133 | 0.0159 | 0.0190 | 0.0161 | 1.27 |
| Br e | 0.8597 | 0.7500 | 0.4191 | 0.0135 | 0.0186 | 0.0191 | 0.0171 | 1.35 |
| Sr e | 0.7310 | 0.2500 | 0.5840 | 0.0120 | 0.0134 | 0.0156 | 0.0136 | 1.08 |
| Sr e | 0.2324 | 0.7500 | 0.7429 | 0.0122 | 0.0136 | 0.0181 | 0.0146 | 1.16 |
| Ba e | 0.2639 | 0.2500 | 0.0866 | 0.0110 | 0.0115 | 0.0138 | 0.0121 | 0.96 |

| T (K) | Mean U of Cl | Mean U of Br | Mean U of Sr | Mean U of Ba |
| --- | --- | --- | --- | --- |
| 0 | 0.0033 | 0.0026 | 0.0022 | 0.0016 |
| 100 | 0.0055 | 0.0058 | 0.0051 | 0.0043 |
| 200 | 0.0095 | 0.0108 | 0.0096 | 0.0081 |
| 300 | 0.0138 | 0.0160 | 0.0141 | 0.0121 |
| 400 | 0.0181 | 0.0212 | 0.0188 | 0.0161 |
| 600 | 0.0270 | 0.0317 | 0.0281 | 0.0241 |
| 900 | 0.0403 | 0.0475 | 0.0420 | 0.0360 |

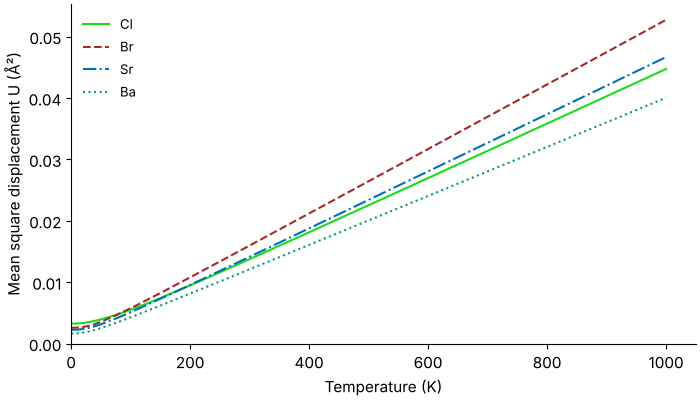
The harmonic mean square displacement along one direction in ordering F2-9, averaged over directions and over each element's atoms. What remains at 0 K is zero-point motion.

#### The strongest X-ray line, worked through

For 2 1 −2, d = 2.7942 Å, so 2θ = 32.01° and sin θ/λ = 0.1789 per Å. Each element's sum is over its atoms in the calculated cell of 18, and holds their phases and thermal factors.

| Element | f (electrons) | Sum, real part | Imaginary part |
| --- | --- | --- | --- |
| Cl | 12.65 | 2.053 | 0.000 |
| Br | 28.71 | 3.324 | 0.000 |
| Sr | 30.90 | 2.107 | 0.000 |
| Ba | 45.96 | 1.538 | 0.000 |

Adding f times each sum gives |F| = 257.2 electrons. The line's strength is |F|² times the number of equivalent reflections, 4, times the Lorentz and polarisation factor (1 + cos²2θ)/(sin²θ·cos θ) = 23.5. Neutrons have the same form without the factor 1 + cos²2θ.

#### Lines

From 2θ = 3.1° to 70°, 223 distinct reflections reach 1% of the strongest for X-rays or for neutrons. These are the 150 strongest. Reflections that overlap are listed apart.

| h k l | d (Å) | 2θ (°) | Equivalents | X-ray F (electrons) | X-ray strength (strongest = 100) | Neutron F (fm) | Neutron strength (strongest = 100) |
| --- | --- | --- | --- | --- | --- | --- | --- |
| 0 0 1 | 13.8802 | 6.36 | 2 | 21.9 | 9.9 | 7.6 | 11.3 |
| 1 0 0 | 7.9910 | 11.06 | 2 | 2.7 | 0.1 | 9.9 | 6.4 |
| 1 0 −2 | 5.2575 | 16.85 | 2 | 64.0 | 11.9 | 24.5 | 17.2 |
| 0 0 3 | 4.6267 | 19.17 | 2 | 34.8 | 2.7 | 12.4 | 3.4 |
| 0 1 1 | 4.4562 | 19.91 | 4 | 0.3 | 0.0 | 16.7 | 11.5 |
| 1 0 −3 | 4.0158 | 22.12 | 2 | 124.5 | 25.6 | 1.3 | 0.0 |
| 2 0 0 | 3.9955 | 22.23 | 2 | 104.5 | 17.9 | 3.8 | 0.2 |
| 1 0 3 | 3.9923 | 22.25 | 2 | 134.9 | 29.7 | 1.4 | 0.0 |
| 1 1 −1 | 3.8956 | 22.81 | 4 | 78.9 | 19.3 | 4.0 | 0.5 |
| 0 1 2 | 3.8946 | 22.82 | 4 | 78.0 | 18.8 | 4.7 | 0.7 |
| 1 1 1 | 3.8884 | 22.85 | 4 | 85.0 | 22.3 | 3.7 | 0.4 |
| 2 0 −1 | 3.8465 | 23.10 | 2 | 50.7 | 3.9 | 1.8 | 0.0 |
| 2 0 1 | 3.8327 | 23.19 | 2 | 61.8 | 5.7 | 9.6 | 1.4 |
| 1 1 −2 | 3.5062 | 25.38 | 4 | 84.5 | 17.7 | 5.9 | 0.9 |
| 1 1 2 | 3.4957 | 25.46 | 4 | 58.5 | 8.4 | 5.8 | 0.9 |
| 0 0 4 | 3.4701 | 25.65 | 2 | 68.7 | 5.7 | 9.5 | 1.1 |
| 2 0 2 | 3.4525 | 25.78 | 2 | 76.5 | 7.0 | 8.3 | 0.9 |
| 0 1 3 | 3.2990 | 27.01 | 4 | 49.9 | 5.4 | 6.0 | 0.8 |
| 1 0 4 | 3.1751 | 28.08 | 2 | 126.1 | 15.9 | 12.6 | 1.7 |
| 1 1 −3 | 3.0546 | 29.21 | 4 | 158.3 | 46.1 | 61.2 | 73.8 |
| 2 1 0 | 3.0456 | 29.30 | 4 | 133.5 | 32.6 | 59.6 | 69.5 |
| 1 1 3 | 3.0442 | 29.31 | 4 | 194.3 | 68.9 | 65.2 | 83.0 |
| 2 0 −3 | 3.0342 | 29.41 | 2 | 143.1 | 18.5 | 29.2 | 8.3 |
| 2 1 −1 | 2.9781 | 29.98 | 4 | 109.2 | 20.8 | 22.6 | 9.6 |
| 2 1 1 | 2.9716 | 30.05 | 4 | 194.3 | 65.4 | 27.6 | 14.2 |
| 2 1 −2 | 2.7942 | 32.01 | 4 | 257.2 | 100.0 | 64.8 | 69.7 |
| 0 1 4 | 2.7927 | 32.02 | 4 | 251.2 | 95.3 | 63.9 | 67.7 |
| 2 1 2 | 2.7836 | 32.13 | 4 | 198.9 | 59.3 | 48.7 | 39.1 |
| 3 0 0 | 2.6637 | 33.62 | 2 | 50.2 | 1.7 | 25.4 | 4.9 |
| 1 1 −4 | 2.6409 | 33.92 | 4 | 112.1 | 16.8 | 31.9 | 15.1 |
| 1 1 4 | 2.6319 | 34.04 | 4 | 110.1 | 16.0 | 7.7 | 0.9 |
| 2 0 −4 | 2.6287 | 34.08 | 2 | 91.2 | 5.5 | 29.7 | 6.5 |
| 1 0 −5 | 2.6278 | 34.09 | 2 | 118.1 | 9.2 | 65.0 | 31.1 |
| 3 0 −1 | 2.6192 | 34.21 | 2 | 87.5 | 5.0 | 53.7 | 21.1 |
| 1 0 5 | 2.6168 | 34.24 | 2 | 68.6 | 3.1 | 22.7 | 3.8 |
| 3 0 1 | 2.6126 | 34.30 | 2 | 134.8 | 11.8 | 45.8 | 15.3 |
| 2 0 4 | 2.6112 | 34.32 | 2 | 98.5 | 6.3 | 62.7 | 28.6 |
| 2 1 −3 | 2.5500 | 35.17 | 4 | 57.8 | 4.1 | 16.3 | 3.7 |
| 2 1 3 | 2.5379 | 35.34 | 4 | 68.9 | 5.8 | 54.0 | 40.3 |
| 3 0 −2 | 2.4924 | 36.00 | 2 | 41.0 | 1.0 | 26.7 | 4.7 |
| 3 0 2 | 2.4812 | 36.17 | 2 | 123.2 | 8.8 | 35.9 | 8.5 |
| 0 1 5 | 2.3909 | 37.59 | 4 | 71.0 | 5.4 | 29.4 | 10.7 |
| 0 2 0 | 2.3527 | 38.22 | 2 | 415.8 | 88.7 | 129.3 | 100.0 |
| 3 1 0 | 2.3180 | 38.82 | 4 | 62.3 | 3.8 | 26.1 | 7.9 |
| 3 0 −3 | 2.3152 | 38.87 | 2 | 272.6 | 36.7 | 69.2 | 27.7 |
| 0 0 6 | 2.3134 | 38.90 | 2 | 281.3 | 39.0 | 70.5 | 28.8 |
| 3 0 3 | 2.3017 | 39.10 | 2 | 257.2 | 32.3 | 60.7 | 21.1 |
| 2 1 −4 | 2.2949 | 39.23 | 4 | 87.2 | 7.4 | 32.3 | 11.9 |
| 1 1 −5 | 2.2943 | 39.24 | 4 | 140.0 | 19.0 | 23.7 | 6.4 |
| 3 1 −1 | 2.2885 | 39.34 | 4 | 125.4 | 15.1 | 11.1 | 1.4 |
| 2 0 −5 | 2.2871 | 39.37 | 2 | 40.9 | 0.8 | 27.3 | 4.2 |
| 1 1 5 | 2.2869 | 39.37 | 4 | 80.7 | 6.3 | 31.6 | 11.3 |
| 3 1 1 | 2.2842 | 39.42 | 4 | 122.9 | 14.5 | 37.9 | 16.2 |
| 2 1 4 | 2.2832 | 39.43 | 4 | 156.6 | 23.5 | 39.6 | 17.7 |
| 2 0 5 | 2.2726 | 39.63 | 2 | 84.3 | 3.4 | 11.4 | 0.7 |
| 1 0 6 | 2.2181 | 40.64 | 2 | 28.5 | 0.4 | 41.6 | 9.3 |
| 3 1 −2 | 2.2025 | 40.94 | 4 | 69.1 | 4.2 | 44.1 | 20.5 |
| 1 2 −2 | 2.1474 | 42.04 | 4 | 55.3 | 2.5 | 23.4 | 5.5 |
| 2 1 −5 | 2.0569 | 43.99 | 4 | 91.3 | 6.2 | 6.7 | 0.4 |
| 1 2 −3 | 2.0299 | 44.60 | 4 | 104.9 | 8.0 | 1.4 | 0.0 |
| 2 2 0 | 2.0273 | 44.66 | 4 | 87.4 | 5.5 | 3.6 | 0.1 |
| 1 2 3 | 2.0269 | 44.67 | 4 | 113.2 | 9.3 | 1.5 | 0.0 |
| 2 0 −6 | 2.0079 | 45.12 | 2 | 167.7 | 10.0 | 20.7 | 1.9 |
| 4 0 0 | 1.9977 | 45.36 | 2 | 178.3 | 11.1 | 25.2 | 2.8 |
| 2 0 6 | 1.9962 | 45.40 | 2 | 133.2 | 6.2 | 12.3 | 0.7 |
| 0 0 7 | 1.9829 | 45.72 | 2 | 45.2 | 0.7 | 31.4 | 4.3 |
| 1 0 −7 | 1.9276 | 47.11 | 2 | 101.7 | 3.3 | 33.3 | 4.6 |
| 4 0 −2 | 1.9233 | 47.22 | 2 | 109.1 | 3.8 | 36.7 | 5.6 |
| 1 0 7 | 1.9215 | 47.27 | 2 | 116.6 | 4.3 | 28.2 | 3.3 |
| 1 2 4 | 1.8903 | 48.10 | 4 | 102.0 | 6.4 | 11.7 | 1.1 |
| 2 2 −3 | 1.8592 | 48.95 | 4 | 115.2 | 7.8 | 27.5 | 5.8 |
| 4 0 3 | 1.8296 | 49.80 | 2 | 96.7 | 2.6 | 36.1 | 4.9 |
| 4 1 1 | 1.8215 | 50.04 | 4 | 77.8 | 3.4 | 6.4 | 0.3 |
| 3 1 −5 | 1.7845 | 51.15 | 4 | 1.4 | 0.0 | 28.2 | 5.7 |
| 1 1 −7 | 1.7837 | 51.17 | 4 | 93.9 | 4.7 | 11.7 | 1.0 |
| 2 0 −7 | 1.7810 | 51.25 | 2 | 73.3 | 1.4 | 36.9 | 4.9 |
| 1 1 7 | 1.7789 | 51.32 | 4 | 9.3 | 0.0 | 27.0 | 5.2 |
| 4 1 2 | 1.7748 | 51.45 | 4 | 49.7 | 1.3 | 36.2 | 9.4 |
| 3 1 5 | 1.7741 | 51.47 | 4 | 127.2 | 8.5 | 22.1 | 3.5 |
| 2 0 7 | 1.7714 | 51.55 | 2 | 85.8 | 1.9 | 35.6 | 4.5 |
| 3 2 0 | 1.7633 | 51.81 | 4 | 38.9 | 0.8 | 23.8 | 4.0 |
| 2 2 −4 | 1.7531 | 52.13 | 4 | 74.3 | 2.8 | 28.3 | 5.6 |
| 1 2 −5 | 1.7528 | 52.14 | 4 | 92.3 | 4.3 | 61.5 | 26.4 |
| 3 2 −1 | 1.7503 | 52.22 | 4 | 67.1 | 2.3 | 50.7 | 17.9 |
| 3 2 1 | 1.7483 | 52.28 | 4 | 109.2 | 6.0 | 43.6 | 13.2 |
| 2 2 4 | 1.7478 | 52.30 | 4 | 75.3 | 2.9 | 59.1 | 24.3 |
| 4 0 −4 | 1.7364 | 52.67 | 2 | 33.6 | 0.3 | 33.7 | 3.9 |
| 4 1 −3 | 1.7125 | 53.46 | 4 | 92.8 | 4.1 | 33.7 | 7.6 |
| 3 2 −2 | 1.7109 | 53.52 | 4 | 32.4 | 0.5 | 25.3 | 4.3 |
| 3 2 2 | 1.7072 | 53.64 | 4 | 101.5 | 4.9 | 34.1 | 7.8 |
| 2 1 7 | 1.6578 | 55.37 | 4 | 135.9 | 8.2 | 22.1 | 3.1 |
| 3 2 −3 | 1.6502 | 55.65 | 4 | 226.5 | 22.5 | 65.4 | 26.9 |
| 0 2 6 | 1.6495 | 55.68 | 4 | 233.9 | 24.0 | 66.9 | 28.1 |
| 3 2 3 | 1.6453 | 55.83 | 4 | 214.6 | 20.1 | 57.7 | 20.8 |
| 3 1 −6 | 1.6423 | 55.94 | 4 | 116.2 | 5.9 | 54.3 | 18.4 |
| 2 2 −5 | 1.6399 | 56.03 | 4 | 33.4 | 0.5 | 26.2 | 4.3 |
| 3 1 6 | 1.6326 | 56.30 | 4 | 68.3 | 2.0 | 35.4 | 7.7 |
| 0 1 8 | 1.6279 | 56.48 | 4 | 42.7 | 0.8 | 24.5 | 3.7 |
| 4 1 4 | 1.6206 | 56.76 | 4 | 44.6 | 0.8 | 30.2 | 5.5 |
| 1 2 6 | 1.6139 | 57.02 | 4 | 22.0 | 0.2 | 39.7 | 9.5 |
| 5 0 0 | 1.5982 | 57.63 | 2 | 82.1 | 1.4 | 37.5 | 4.2 |
| 1 1 8 | 1.5931 | 57.83 | 4 | 118.9 | 5.7 | 42.2 | 10.5 |
| 3 0 7 | 1.5854 | 58.14 | 2 | 59.0 | 0.7 | 36.4 | 3.9 |
| 3 2 4 | 1.5692 | 58.80 | 4 | 68.7 | 1.8 | 24.1 | 3.3 |
| 4 1 −5 | 1.5375 | 60.14 | 4 | 111.8 | 4.6 | 12.9 | 0.9 |
| 2 2 −6 | 1.5273 | 60.58 | 4 | 143.1 | 7.4 | 19.7 | 2.1 |
| 4 2 0 | 1.5228 | 60.77 | 4 | 152.8 | 8.4 | 24.2 | 3.2 |
| 2 2 6 | 1.5221 | 60.81 | 4 | 113.9 | 4.7 | 11.5 | 0.7 |
| 4 0 −6 | 1.5171 | 61.03 | 2 | 133.4 | 3.2 | 44.3 | 5.3 |
| 1 0 −9 | 1.5162 | 61.07 | 2 | 139.9 | 3.5 | 31.9 | 2.8 |
| 0 2 7 | 1.5162 | 61.07 | 4 | 36.1 | 0.5 | 29.4 | 4.7 |
| 5 0 −3 | 1.5138 | 61.18 | 2 | 143.9 | 3.7 | 35.9 | 3.5 |
| 5 1 0 | 1.5133 | 61.20 | 4 | 44.7 | 0.7 | 25.5 | 3.5 |
| 1 0 9 | 1.5124 | 61.24 | 2 | 140.4 | 3.5 | 49.9 | 6.7 |
| 3 1 −7 | 1.5112 | 61.29 | 4 | 125.6 | 5.6 | 20.6 | 2.3 |
| 2 1 −8 | 1.5109 | 61.30 | 4 | 183.3 | 11.9 | 73.4 | 29.1 |
| 5 0 3 | 1.5075 | 61.46 | 2 | 140.4 | 3.5 | 49.2 | 6.5 |
| 4 0 6 | 1.5069 | 61.48 | 2 | 130.8 | 3.0 | 37.0 | 3.7 |
| 5 1 −1 | 1.5054 | 61.55 | 4 | 135.2 | 6.4 | 60.9 | 20.0 |
| 5 1 1 | 1.5033 | 61.65 | 4 | 193.0 | 13.0 | 57.6 | 17.8 |
| 3 1 7 | 1.5024 | 61.69 | 4 | 184.0 | 11.8 | 65.1 | 22.7 |
| 1 2 −7 | 1.4910 | 62.21 | 4 | 84.8 | 2.5 | 31.1 | 5.1 |
| 4 2 −2 | 1.4890 | 62.31 | 4 | 91.3 | 2.8 | 34.6 | 6.3 |
| 1 2 7 | 1.4882 | 62.34 | 4 | 100.4 | 3.4 | 27.0 | 3.8 |
| 5 1 −2 | 1.4805 | 62.70 | 4 | 116.2 | 4.5 | 28.4 | 4.2 |
| 5 1 2 | 1.4766 | 62.89 | 4 | 23.0 | 0.2 | 36.0 | 6.8 |
| 1 3 −3 | 1.4610 | 63.64 | 4 | 104.3 | 3.5 | 54.9 | 15.4 |
| 2 3 0 | 1.4600 | 63.69 | 4 | 86.5 | 2.4 | 53.4 | 14.6 |
| 1 3 3 | 1.4598 | 63.70 | 4 | 129.9 | 5.5 | 58.6 | 17.6 |
| 2 3 1 | 1.4516 | 64.10 | 4 | 135.8 | 5.9 | 24.2 | 3.0 |
| 4 2 3 | 1.4443 | 64.46 | 4 | 82.9 | 2.2 | 34.3 | 5.9 |
| 5 1 3 | 1.4356 | 64.90 | 4 | 83.0 | 2.2 | 30.3 | 4.6 |
| 2 3 −2 | 1.4294 | 65.22 | 4 | 179.6 | 10.0 | 58.7 | 17.1 |
| 0 3 4 | 1.4292 | 65.23 | 4 | 175.0 | 9.4 | 57.5 | 16.3 |
| 2 3 2 | 1.4280 | 65.29 | 4 | 140.3 | 6.1 | 44.2 | 9.7 |
| 2 2 −7 | 1.4200 | 65.70 | 4 | 62.6 | 1.2 | 35.0 | 6.0 |
| 2 2 7 | 1.4151 | 65.96 | 4 | 72.5 | 1.6 | 33.6 | 5.5 |
| 1 3 −4 | 1.4076 | 66.36 | 4 | 76.5 | 1.7 | 28.1 | 3.8 |
| 4 2 −4 | 1.3971 | 66.92 | 4 | 28.9 | 0.2 | 32.3 | 5.0 |
| 3 1 −8 | 1.3930 | 67.15 | 4 | 103.6 | 3.1 | 32.9 | 5.2 |
| 2 3 3 | 1.3913 | 67.24 | 4 | 43.3 | 0.5 | 48.3 | 11.1 |
| 5 1 4 | 1.3839 | 67.65 | 4 | 145.0 | 6.0 | 29.6 | 4.1 |
| 5 0 5 | 1.3810 | 67.80 | 2 | 127.3 | 2.3 | 54.1 | 6.9 |
| 2 1 9 | 1.3730 | 68.25 | 4 | 44.2 | 0.5 | 48.4 | 10.9 |
| 4 1 −7 | 1.3525 | 69.43 | 4 | 40.9 | 0.5 | 37.4 | 6.3 |
| 2 3 −4 | 1.3469 | 69.77 | 4 | 63.4 | 1.1 | 29.6 | 4.0 |
| 1 3 5 | 1.3453 | 69.86 | 4 | 59.0 | 0.9 | 28.9 | 3.8 |
| 3 3 1 | 1.3447 | 69.90 | 4 | 88.3 | 2.1 | 34.1 | 5.2 |
| 2 3 4 | 1.3445 | 69.91 | 4 | 112.9 | 3.4 | 35.7 | 5.7 |
| 4 1 7 | 1.3441 | 69.93 | 4 | 101.3 | 2.7 | 40.2 | 7.3 |

### Ordering F2-1

DFT's static cell, in P2_1/m, has a = 8.017, b = 4.578 and c = 13.878 Å, with α = 90.0°, β = 90.4° and γ = 90.0°. The thermal strain comes from the learned potential's phonons in twelve strained cells. To first order it is the elastic compliance times Σ E·γ/V, where E is a mode's energy with its zero-point part, γ its Grüneisen tensor and V the volume. At 300 K that gives 0.65%, 0.89% and 0.75% along a, b and c. The cell then has a = 8.069, b = 4.618 and c = 13.983 Å, with α = 90.0°, β = 90.4° and γ = 90.0°, which is 2.3% larger in volume. The fractional coordinates are left as DFT's.

#### Thermal motion

An atom of mass m has U = Σ E·e·e*/(m·ω²), averaged over the mesh's wave vectors and summed over the branches, where E is a mode's energy with its zero-point part and e the atom's part of its eigenvector. These come from the learned potential's harmonic phonons, on a mesh of 16×10×6. A finite mesh misses a little of the longest waves' motion. At 300 K the distinct sites have the following, in Å², with B = 8π²U for the mean.

| Element and Wyckoff letter | x | y | z | Least U | Middle | Greatest | Mean U | B |
| --- | --- | --- | --- | --- | --- | --- | --- | --- |
| Cl e | 0.8549 | 0.2500 | 0.5393 | 0.0118 | 0.0145 | 0.0148 | 0.0137 | 1.08 |
| Cl e | 0.3519 | 0.2500 | 0.7915 | 0.0113 | 0.0157 | 0.0166 | 0.0146 | 1.15 |
| Cl e | 0.9882 | 0.2500 | 0.9125 | 0.0122 | 0.0124 | 0.0145 | 0.0131 | 1.03 |
| Br e | 0.9705 | 0.2500 | 0.2882 | 0.0129 | 0.0143 | 0.0158 | 0.0143 | 1.13 |
| Br e | 0.4768 | 0.2500 | 0.3879 | 0.0147 | 0.0156 | 0.0175 | 0.0159 | 1.26 |
| Br e | 0.3659 | 0.2500 | 0.0775 | 0.0143 | 0.0166 | 0.0170 | 0.0160 | 1.26 |
| Sr e | 0.7713 | 0.7500 | 0.4151 | 0.0127 | 0.0133 | 0.0172 | 0.0144 | 1.14 |
| Sr e | 0.2288 | 0.7500 | 0.9145 | 0.0121 | 0.0129 | 0.0151 | 0.0134 | 1.06 |
| Ba e | 0.7280 | 0.2500 | 0.7506 | 0.0108 | 0.0115 | 0.0129 | 0.0117 | 0.93 |

| T (K) | Mean U of Cl | Mean U of Br | Mean U of Sr | Mean U of Ba |
| --- | --- | --- | --- | --- |
| 0 | 0.0033 | 0.0025 | 0.0022 | 0.0016 |
| 100 | 0.0055 | 0.0056 | 0.0050 | 0.0042 |
| 200 | 0.0095 | 0.0104 | 0.0094 | 0.0079 |
| 300 | 0.0138 | 0.0154 | 0.0139 | 0.0117 |
| 400 | 0.0181 | 0.0205 | 0.0184 | 0.0156 |
| 600 | 0.0270 | 0.0306 | 0.0275 | 0.0233 |
| 900 | 0.0403 | 0.0458 | 0.0412 | 0.0350 |

#### The strongest X-ray line, worked through

For 2 1 2, d = 2.7811 Å, so 2θ = 32.16° and sin θ/λ = 0.1798 per Å. Each element's sum is over its atoms in the calculated cell of 18, and holds their phases and thermal factors.

| Element | f (electrons) | Sum, real part | Imaginary part |
| --- | --- | --- | --- |
| Cl | 12.62 | −1.834 | 0.000 |
| Br | 28.67 | −3.374 | 0.000 |
| Sr | 30.87 | −3.266 | 0.000 |
| Ba | 45.91 | −0.515 | 0.000 |

Adding f times each sum gives |F| = 244.3 electrons. The line's strength is |F|² times the number of equivalent reflections, 4, times the Lorentz and polarisation factor (1 + cos²2θ)/(sin²θ·cos θ) = 23.3. Neutrons have the same form without the factor 1 + cos²2θ.

#### Lines

From 2θ = 3.1° to 70°, 212 distinct reflections reach 1% of the strongest for X-rays or for neutrons. These are the 150 strongest. Reflections that overlap are listed apart.

| h k l | d (Å) | 2θ (°) | Equivalents | X-ray F (electrons) | X-ray strength (strongest = 100) | Neutron F (fm) | Neutron strength (strongest = 100) |
| --- | --- | --- | --- | --- | --- | --- | --- |
| 1 0 0 | 8.0684 | 10.96 | 2 | 8.1 | 0.5 | 12.6 | 10.9 |
| 1 0 −1 | 7.0100 | 12.62 | 2 | 31.4 | 5.8 | 9.9 | 5.1 |
| 0 0 2 | 6.9911 | 12.65 | 2 | 33.2 | 6.4 | 10.0 | 5.2 |
| 1 0 1 | 6.9669 | 12.70 | 2 | 34.2 | 6.7 | 11.9 | 7.3 |
| 1 0 2 | 5.2650 | 16.83 | 2 | 37.3 | 4.5 | 18.7 | 10.4 |
| 0 1 1 | 4.3853 | 20.23 | 4 | 18.6 | 1.5 | 14.7 | 9.0 |
| 1 0 −3 | 4.0483 | 21.94 | 2 | 130.1 | 31.9 | 2.8 | 0.1 |
| 2 0 0 | 4.0342 | 22.02 | 2 | 98.2 | 18.0 | 4.0 | 0.3 |
| 1 0 3 | 4.0234 | 22.08 | 2 | 132.3 | 32.5 | 0.5 | 0.0 |
| 1 1 0 | 4.0082 | 22.16 | 4 | 55.0 | 11.1 | 1.7 | 0.1 |
| 2 0 −1 | 3.8835 | 22.88 | 2 | 106.4 | 19.5 | 8.6 | 1.2 |
| 1 1 −1 | 3.8566 | 23.04 | 4 | 60.5 | 12.4 | 1.8 | 0.1 |
| 0 1 2 | 3.8534 | 23.06 | 4 | 49.7 | 8.4 | 1.3 | 0.1 |
| 1 1 1 | 3.8494 | 23.09 | 4 | 38.7 | 5.1 | 1.1 | 0.0 |
| 1 1 −2 | 3.4825 | 25.56 | 4 | 86.5 | 20.4 | 5.9 | 0.9 |
| 1 1 2 | 3.4719 | 25.64 | 4 | 96.7 | 25.4 | 11.5 | 3.4 |
| 0 1 3 | 3.2805 | 27.16 | 4 | 131.6 | 41.6 | 6.3 | 0.9 |
| 1 0 −4 | 3.2158 | 27.72 | 2 | 94.6 | 10.3 | 17.5 | 3.5 |
| 1 1 −3 | 3.0443 | 29.31 | 4 | 195.0 | 77.7 | 66.9 | 90.9 |
| 2 0 3 | 3.0396 | 29.36 | 2 | 130.8 | 17.4 | 35.2 | 12.6 |
| 2 1 0 | 3.0383 | 29.37 | 4 | 121.3 | 29.9 | 57.4 | 66.7 |
| 1 1 3 | 3.0336 | 29.42 | 4 | 179.1 | 65.1 | 63.0 | 79.9 |
| 2 1 −1 | 2.9723 | 30.04 | 4 | 211.4 | 86.7 | 28.6 | 15.9 |
| 2 1 1 | 2.9657 | 30.11 | 4 | 120.2 | 27.9 | 22.3 | 9.6 |
| 2 1 −2 | 2.7920 | 32.03 | 4 | 160.3 | 43.4 | 50.0 | 42.9 |
| 0 1 4 | 2.7872 | 32.09 | 4 | 202.3 | 68.9 | 58.1 | 57.7 |
| 2 1 2 | 2.7811 | 32.16 | 4 | 244.3 | 100.0 | 66.0 | 74.3 |
| 3 0 0 | 2.6895 | 33.29 | 2 | 55.2 | 2.4 | 21.9 | 3.8 |
| 2 0 −4 | 2.6512 | 33.78 | 2 | 158.7 | 19.0 | 58.3 | 26.5 |
| 1 0 −5 | 2.6481 | 33.82 | 2 | 44.8 | 1.5 | 35.9 | 10.0 |
| 3 0 −1 | 2.6446 | 33.87 | 2 | 85.7 | 5.5 | 53.9 | 22.5 |
| 1 1 −4 | 2.6391 | 33.94 | 4 | 134.5 | 27.0 | 10.7 | 1.8 |
| 3 0 1 | 2.6376 | 33.96 | 2 | 138.8 | 14.3 | 50.1 | 19.4 |
| 1 0 5 | 2.6364 | 33.98 | 2 | 180.5 | 24.2 | 61.6 | 29.2 |
| 2 0 4 | 2.6325 | 34.03 | 2 | 34.5 | 0.9 | 26.9 | 5.5 |
| 1 1 4 | 2.6298 | 34.06 | 4 | 92.4 | 12.6 | 21.4 | 7.0 |
| 2 1 −3 | 2.5515 | 35.14 | 4 | 114.5 | 18.1 | 47.9 | 33.1 |
| 2 1 3 | 2.5390 | 35.32 | 4 | 99.5 | 13.5 | 8.6 | 1.1 |
| 3 0 −2 | 2.5162 | 35.65 | 2 | 94.2 | 5.9 | 35.3 | 8.8 |
| 3 0 2 | 2.5042 | 35.83 | 2 | 118.5 | 9.3 | 37.2 | 9.7 |
| 0 1 5 | 2.3921 | 37.57 | 4 | 87.7 | 9.2 | 30.8 | 12.1 |
| 3 0 −3 | 2.3367 | 38.50 | 2 | 271.9 | 41.8 | 65.1 | 25.9 |
| 0 0 6 | 2.3304 | 38.60 | 2 | 295.2 | 49.0 | 73.0 | 32.5 |
| 3 1 0 | 2.3241 | 38.71 | 4 | 95.1 | 10.1 | 10.1 | 1.2 |
| 3 0 3 | 2.3223 | 38.74 | 2 | 255.9 | 36.5 | 62.7 | 23.8 |
| 0 2 0 | 2.3092 | 38.97 | 2 | 413.0 | 93.8 | 129.2 | 100.0 |
| 2 1 −4 | 2.2993 | 39.15 | 4 | 125.0 | 17.0 | 31.4 | 11.7 |
| 1 1 −5 | 2.2972 | 39.18 | 4 | 98.9 | 10.6 | 49.7 | 29.3 |
| 3 1 −1 | 2.2949 | 39.22 | 4 | 138.5 | 20.8 | 48.1 | 27.4 |
| 2 0 5 | 2.2906 | 39.30 | 2 | 22.6 | 0.3 | 27.0 | 4.3 |
| 3 1 1 | 2.2904 | 39.31 | 4 | 82.4 | 7.3 | 12.6 | 1.9 |
| 1 1 5 | 2.2896 | 39.32 | 4 | 116.1 | 14.5 | 30.5 | 10.9 |
| 2 1 4 | 2.2871 | 39.36 | 4 | 76.0 | 6.2 | 48.7 | 27.9 |
| 1 0 −6 | 2.2431 | 40.17 | 2 | 18.5 | 0.2 | 29.2 | 4.8 |
| 3 1 2 | 2.2014 | 40.96 | 4 | 64.5 | 4.1 | 37.6 | 15.5 |
| 3 0 −4 | 2.1389 | 42.22 | 2 | 96.8 | 4.3 | 14.2 | 1.1 |
| 3 0 4 | 2.1243 | 42.52 | 2 | 92.2 | 3.8 | 9.7 | 0.5 |
| 2 1 5 | 2.0521 | 44.09 | 4 | 127.6 | 13.6 | 15.7 | 2.4 |
| 2 0 −6 | 2.0241 | 44.74 | 2 | 128.5 | 6.7 | 8.8 | 0.4 |
| 1 1 −6 | 2.0177 | 44.89 | 4 | 110.3 | 9.8 | 0.8 | 0.0 |
| 4 0 0 | 2.0171 | 44.90 | 2 | 170.4 | 11.6 | 24.8 | 2.9 |
| 2 0 6 | 2.0117 | 45.03 | 2 | 140.2 | 7.8 | 12.8 | 0.8 |
| 1 2 −3 | 2.0058 | 45.17 | 4 | 108.6 | 9.3 | 3.0 | 0.1 |
| 2 2 0 | 2.0041 | 45.21 | 4 | 82.1 | 5.3 | 4.0 | 0.1 |
| 1 2 3 | 2.0028 | 45.24 | 4 | 111.0 | 9.7 | 0.8 | 0.0 |
| 0 0 7 | 1.9974 | 45.37 | 2 | 40.5 | 0.6 | 30.2 | 4.2 |
| 2 2 −1 | 1.9848 | 45.67 | 4 | 88.6 | 6.1 | 8.0 | 0.6 |
| 3 0 −5 | 1.9454 | 46.65 | 2 | 118.3 | 5.1 | 13.5 | 0.8 |
| 1 0 −7 | 1.9421 | 46.73 | 2 | 59.4 | 1.3 | 31.8 | 4.4 |
| 1 0 7 | 1.9357 | 46.90 | 2 | 109.5 | 4.4 | 11.1 | 0.5 |
| 4 0 2 | 1.9344 | 46.93 | 2 | 119.2 | 5.2 | 20.7 | 1.9 |
| 3 0 5 | 1.9316 | 47.01 | 2 | 79.4 | 2.3 | 32.0 | 4.4 |
| 1 2 −4 | 1.8757 | 48.49 | 4 | 75.1 | 3.8 | 16.4 | 2.2 |
| 4 0 −3 | 1.8560 | 49.04 | 2 | 87.5 | 2.5 | 48.3 | 9.4 |
| 2 2 3 | 1.8387 | 49.53 | 4 | 104.0 | 6.9 | 33.2 | 8.7 |
| 4 1 −1 | 1.8341 | 49.67 | 4 | 85.6 | 4.7 | 0.3 | 0.0 |
| 4 1 1 | 1.8310 | 49.76 | 4 | 50.3 | 1.6 | 21.9 | 3.8 |
| 2 0 −7 | 1.7951 | 50.82 | 2 | 107.8 | 3.5 | 33.7 | 4.3 |
| 1 1 −7 | 1.7903 | 50.97 | 4 | 24.1 | 0.3 | 22.5 | 3.8 |
| 4 1 −2 | 1.7900 | 50.98 | 4 | 94.2 | 5.3 | 29.5 | 6.5 |
| 2 0 7 | 1.7850 | 51.13 | 2 | 48.5 | 0.7 | 30.9 | 3.6 |
| 4 0 4 | 1.7417 | 52.50 | 2 | 20.9 | 0.1 | 47.0 | 7.9 |
| 2 2 −4 | 1.7413 | 52.51 | 4 | 125.6 | 8.9 | 55.0 | 21.7 |
| 1 2 −5 | 1.7404 | 52.54 | 4 | 34.5 | 0.7 | 34.0 | 8.2 |
| 3 2 −1 | 1.7394 | 52.57 | 4 | 66.2 | 2.5 | 50.9 | 18.5 |
| 3 2 1 | 1.7374 | 52.64 | 4 | 110.3 | 6.8 | 47.3 | 16.0 |
| 1 2 5 | 1.7371 | 52.65 | 4 | 144.3 | 11.6 | 58.3 | 24.2 |
| 2 2 4 | 1.7360 | 52.68 | 4 | 26.6 | 0.4 | 25.3 | 4.6 |
| 4 1 3 | 1.7144 | 53.40 | 4 | 35.8 | 0.7 | 40.4 | 11.4 |
| 3 2 −2 | 1.7013 | 53.84 | 4 | 76.1 | 3.1 | 33.4 | 7.7 |
| 3 2 2 | 1.6976 | 53.97 | 4 | 96.4 | 4.9 | 35.3 | 8.5 |
| 2 1 −7 | 1.6732 | 54.82 | 4 | 146.9 | 11.0 | 30.1 | 6.0 |
| 2 1 7 | 1.6650 | 55.12 | 4 | 22.4 | 0.3 | 26.8 | 4.7 |
| 3 1 −6 | 1.6507 | 55.63 | 4 | 2.4 | 0.0 | 32.7 | 7.0 |
| 3 2 −3 | 1.6425 | 55.94 | 4 | 225.5 | 24.7 | 61.8 | 24.7 |
| 3 1 6 | 1.6406 | 56.01 | 4 | 179.7 | 15.7 | 60.2 | 23.4 |
| 0 2 6 | 1.6403 | 56.02 | 4 | 244.5 | 29.0 | 69.3 | 31.0 |
| 4 1 −4 | 1.6385 | 56.08 | 4 | 28.9 | 0.4 | 35.2 | 8.0 |
| 3 2 3 | 1.6375 | 56.12 | 4 | 211.9 | 21.7 | 59.4 | 22.7 |
| 0 1 8 | 1.6346 | 56.23 | 4 | 2.4 | 0.0 | 35.6 | 8.1 |
| 2 2 5 | 1.6262 | 56.55 | 4 | 21.3 | 0.2 | 25.6 | 4.2 |
| 3 0 −7 | 1.6091 | 57.20 | 2 | 27.3 | 0.2 | 37.5 | 4.4 |
| 1 2 −6 | 1.6090 | 57.21 | 4 | 17.8 | 0.1 | 27.6 | 4.8 |
| 1 1 −8 | 1.6042 | 57.40 | 4 | 124.5 | 7.1 | 38.6 | 9.3 |
| 2 0 8 | 1.5996 | 57.58 | 2 | 14.4 | 0.0 | 36.4 | 4.1 |
| 4 1 5 | 1.5374 | 60.14 | 4 | 107.7 | 4.8 | 5.8 | 0.2 |
| 4 0 −6 | 1.5305 | 60.44 | 2 | 123.1 | 3.1 | 40.4 | 4.7 |
| 5 0 −3 | 1.5282 | 60.54 | 2 | 123.6 | 3.1 | 39.9 | 4.6 |
| 1 0 −9 | 1.5276 | 60.57 | 2 | 165.3 | 5.6 | 53.2 | 8.1 |
| 1 0 9 | 1.5235 | 60.74 | 2 | 130.4 | 3.4 | 38.1 | 4.1 |
| 5 1 0 | 1.5234 | 60.75 | 4 | 99.8 | 4.0 | 26.0 | 3.9 |
| 2 2 −6 | 1.5221 | 60.80 | 4 | 109.8 | 4.9 | 8.4 | 0.4 |
| 5 0 3 | 1.5215 | 60.83 | 2 | 128.5 | 3.3 | 41.1 | 4.8 |
| 4 0 6 | 1.5198 | 60.91 | 2 | 139.3 | 3.9 | 42.2 | 5.1 |
| 3 1 −7 | 1.5195 | 60.92 | 4 | 197.9 | 15.7 | 72.1 | 29.5 |
| 4 2 0 | 1.5191 | 60.94 | 4 | 145.2 | 8.5 | 23.8 | 3.2 |
| 2 2 6 | 1.5168 | 61.04 | 4 | 119.6 | 5.7 | 12.4 | 0.9 |
| 5 1 −1 | 1.5155 | 61.10 | 4 | 176.2 | 12.4 | 57.0 | 18.3 |
| 5 1 1 | 1.5133 | 61.20 | 4 | 80.4 | 2.6 | 54.8 | 16.9 |
| 2 1 8 | 1.5115 | 61.28 | 4 | 201.4 | 16.1 | 73.0 | 29.9 |
| 0 2 7 | 1.5107 | 61.31 | 4 | 32.6 | 0.4 | 28.4 | 4.5 |
| 5 1 −2 | 1.4905 | 62.24 | 4 | 22.5 | 0.2 | 29.9 | 4.9 |
| 3 2 −5 | 1.4878 | 62.36 | 4 | 101.0 | 3.9 | 12.9 | 0.9 |
| 5 1 2 | 1.4864 | 62.43 | 4 | 155.8 | 9.2 | 45.3 | 11.2 |
| 1 2 −7 | 1.4863 | 62.43 | 4 | 49.5 | 0.9 | 30.1 | 4.9 |
| 4 2 2 | 1.4828 | 62.59 | 4 | 101.5 | 3.9 | 19.7 | 2.1 |
| 3 2 5 | 1.4816 | 62.65 | 4 | 66.6 | 1.7 | 30.3 | 5.0 |
| 0 1 9 | 1.4725 | 63.08 | 4 | 109.3 | 4.4 | 11.6 | 0.7 |
| 4 2 −3 | 1.4466 | 64.35 | 4 | 73.3 | 1.9 | 45.7 | 10.9 |
| 2 0 9 | 1.4463 | 64.36 | 2 | 119.2 | 2.5 | 39.5 | 4.1 |
| 5 1 3 | 1.4451 | 64.42 | 4 | 85.9 | 2.6 | 28.9 | 4.4 |
| 1 3 −3 | 1.4389 | 64.73 | 4 | 129.0 | 5.8 | 59.9 | 18.7 |
| 2 3 0 | 1.4383 | 64.76 | 4 | 77.3 | 2.1 | 51.1 | 13.5 |
| 1 3 3 | 1.4378 | 64.79 | 4 | 118.1 | 4.9 | 56.1 | 16.3 |
| 2 3 −1 | 1.4311 | 65.13 | 4 | 147.5 | 7.5 | 25.6 | 3.4 |
| 2 2 −7 | 1.4173 | 65.85 | 4 | 92.0 | 2.9 | 31.9 | 5.2 |
| 4 0 7 | 1.4143 | 66.00 | 2 | 110.8 | 2.1 | 37.1 | 3.5 |
| 2 2 7 | 1.4123 | 66.11 | 4 | 40.7 | 0.6 | 29.2 | 4.3 |
| 2 3 −2 | 1.4095 | 66.26 | 4 | 110.2 | 4.1 | 44.9 | 10.1 |
| 0 3 4 | 1.4089 | 66.29 | 4 | 139.0 | 6.5 | 52.0 | 13.6 |
| 2 3 2 | 1.4081 | 66.33 | 4 | 168.6 | 9.5 | 59.6 | 17.8 |
| 5 0 −5 | 1.4020 | 66.66 | 2 | 103.9 | 1.8 | 55.1 | 7.6 |
| 5 1 −4 | 1.4000 | 66.77 | 4 | 147.3 | 7.1 | 23.6 | 2.8 |
| 0 0 10 | 1.3982 | 66.86 | 2 | 58.7 | 0.6 | 37.2 | 3.4 |
| 3 1 8 | 1.3927 | 67.16 | 4 | 96.7 | 3.0 | 31.1 | 4.8 |
| 4 2 4 | 1.3905 | 67.28 | 4 | 16.2 | 0.1 | 44.4 | 9.7 |
| 2 1 −9 | 1.3862 | 67.51 | 4 | 50.1 | 0.8 | 32.9 | 5.3 |
| 2 3 −3 | 1.3753 | 68.12 | 4 | 78.2 | 1.9 | 43.0 | 8.9 |
| 4 1 −7 | 1.3611 | 68.93 | 4 | 124.7 | 4.8 | 53.0 | 13.4 |
| 0 3 5 | 1.3486 | 69.67 | 4 | 61.5 | 1.1 | 27.7 | 3.6 |

### Limits

As a test, six supercells were drawn from the harmonic phonons' own distribution of displacements, with zero-point motion. This is the rms force that the harmonic constants miss in them, as a share of the whole, at the first of 100, 300 and 600 K where it passes 40%. A large share need not shift an element's mean frequency much.

| T (K) | All atoms of ordering F2-9 | Cl | Br | Sr | Ba |
| --- | --- | --- | --- | --- | --- |
| 600 | 43% | 34% | 48% | 50% | 38% |

| T (K) | All atoms of ordering F2-1 | Cl | Br | Sr | Ba |
| --- | --- | --- | --- | --- | --- |
| 600 | 42% | 38% | 41% | 48% | 36% |

Texture, absorption, anomalous scattering and diffuse scattering are left out. Each ordering is periodic, so lines that come only from its order would be weaker, broader or absent in a disordered sample. In ordering F2-9 43% of the rms force at 600 K isn't harmonic, so its values at that temperature and above are rough. In ordering F2-1 42% of the rms force at 600 K isn't harmonic, so its values at that temperature and above are rough. No separate long-range electric term is added to the phonons, so the splitting of longitudinal from transverse optical modes is missing at Γ and rough near it.

## Local structure and the atoms' vibrations of polymorph F2

The phonons here are calculated in the learned interatomic potential that was used for the structure search.

Total scattering and X-ray absorption fine structure see distances between atoms, blurred by vibration. Neighbours tend to move together, so the blur is less than their separate motions would give. For two atoms joined by the unit vector d, the mean square relative displacement is σ² = d·U₁·d + d·U₂·d − 2⟨(d·u₁)(d·u₂)⟩, where U is an atom's own mean square displacement and the last term is summed over all the phonons with their phases.

Polymorph F2 is an ensemble of orderings. This covers ordering F2-9 (P2_1/m, 18 atoms) and ordering F2-1 (P2_1/m, 18 atoms), which stand for 71% and 28% of its weight at 300 K, each for itself and for any uncalculated orderings that are assigned to it.

### Ordering F2-9

The phonons are the learned potential's, from a supercell of 216 atoms and a mesh of 16×10×6 wave vectors. Distances are those of its static structure, with no thermal expansion.

#### Near contacts

Each row is a set of contacts that symmetry makes equal, in the first shell of its two elements. Two elements are listed if their shortest distance is within 1.25 times the larger of their nearest-neighbour distances. A shell ends at the widest gap in their distances that begins within 1.35 times the shortest. σ² is in Å². The last column is the share of the two atoms' separate motion at 300 K that their moving together removes.

| Pair | Length (Å) | In the primitive cell | σ² at 20 K | σ² at 100 K | σ² at 200 K | σ² at 300 K | σ² at 450 K | σ² at 600 K | Correlation |
| --- | --- | --- | --- | --- | --- | --- | --- | --- | --- |
| Cl–Cl | 3.358 | 2 | 0.0050 | 0.0063 | 0.0098 | 0.0138 | 0.0201 | 0.0265 | 43% |
| Cl–Cl | 3.386 | 2 | 0.0053 | 0.0068 | 0.0106 | 0.0150 | 0.0219 | 0.0289 | 45% |
| Cl–Cl | 3.602 | 2 | 0.0059 | 0.0081 | 0.0132 | 0.0189 | 0.0278 | 0.0367 | 33% |
| Br–Cl | 3.529 | 4 | 0.0046 | 0.0065 | 0.0107 | 0.0154 | 0.0227 | 0.0300 | 43% |
| Br–Cl | 3.538 | 4 | 0.0047 | 0.0068 | 0.0113 | 0.0163 | 0.0241 | 0.0319 | 43% |
| Br–Cl | 3.542 | 4 | 0.0046 | 0.0065 | 0.0107 | 0.0154 | 0.0227 | 0.0301 | 44% |
| Br–Cl | 3.568 | 4 | 0.0049 | 0.0071 | 0.0119 | 0.0173 | 0.0254 | 0.0337 | 46% |
| Br–Cl | 3.586 | 4 | 0.0048 | 0.0070 | 0.0117 | 0.0169 | 0.0250 | 0.0331 | 41% |
| Br–Cl | 3.592 | 4 | 0.0048 | 0.0070 | 0.0119 | 0.0171 | 0.0253 | 0.0335 | 43% |
| Br–Cl | 3.764 | 4 | 0.0053 | 0.0082 | 0.0141 | 0.0204 | 0.0302 | 0.0401 | 33% |
| Br–Cl | 3.780 | 2 | 0.0052 | 0.0081 | 0.0141 | 0.0205 | 0.0302 | 0.0401 | 27% |
| Br–Cl | 3.813 | 2 | 0.0051 | 0.0077 | 0.0132 | 0.0191 | 0.0282 | 0.0374 | 30% |
| Br–Cl | 3.857 | 2 | 0.0056 | 0.0094 | 0.0165 | 0.0240 | 0.0356 | 0.0472 | 27% |
| Br–Cl | 3.872 | 2 | 0.0053 | 0.0084 | 0.0146 | 0.0213 | 0.0315 | 0.0418 | 31% |
| Sr–Cl | 2.916 | 2 | 0.0038 | 0.0048 | 0.0075 | 0.0106 | 0.0154 | 0.0203 | 60% |
| Sr–Cl | 2.930 | 2 | 0.0037 | 0.0047 | 0.0073 | 0.0102 | 0.0149 | 0.0197 | 59% |
| Sr–Cl | 2.944 | 2 | 0.0039 | 0.0049 | 0.0078 | 0.0110 | 0.0161 | 0.0212 | 55% |
| Sr–Cl | 2.979 | 2 | 0.0041 | 0.0054 | 0.0087 | 0.0125 | 0.0183 | 0.0242 | 54% |
| Sr–Cl | 3.004 | 4 | 0.0043 | 0.0058 | 0.0094 | 0.0135 | 0.0198 | 0.0262 | 51% |
| Sr–Cl | 3.020 | 4 | 0.0044 | 0.0061 | 0.0101 | 0.0146 | 0.0214 | 0.0284 | 45% |
| Ba–Cl | 3.058 | 4 | 0.0035 | 0.0044 | 0.0069 | 0.0098 | 0.0142 | 0.0188 | 61% |
| Ba–Cl | 3.105 | 2 | 0.0038 | 0.0051 | 0.0083 | 0.0119 | 0.0174 | 0.0230 | 54% |
| Ba–Cl | 3.116 | 2 | 0.0039 | 0.0051 | 0.0084 | 0.0120 | 0.0176 | 0.0233 | 57% |
| Br–Br | 3.893 | 2 | 0.0048 | 0.0088 | 0.0162 | 0.0238 | 0.0355 | 0.0472 | 33% |
| Br–Br | 4.052 | 2 | 0.0048 | 0.0090 | 0.0165 | 0.0243 | 0.0362 | 0.0481 | 23% |
| Br–Br | 4.071 | 2 | 0.0049 | 0.0091 | 0.0168 | 0.0248 | 0.0369 | 0.0491 | 24% |
| Br–Br | 4.131 | 2 | 0.0052 | 0.0103 | 0.0191 | 0.0283 | 0.0422 | 0.0561 | 24% |
| Br–Br | 4.169 | 2 | 0.0051 | 0.0099 | 0.0183 | 0.0270 | 0.0402 | 0.0535 | 25% |
| Br–Br | 4.249 | 2 | 0.0048 | 0.0089 | 0.0163 | 0.0240 | 0.0358 | 0.0476 | 19% |
| Br–Br | 4.637 | 2 | 0.0047 | 0.0086 | 0.0158 | 0.0233 | 0.0346 | 0.0460 | 18% |
| Br–Br | 4.637 | 2 | 0.0050 | 0.0097 | 0.0179 | 0.0265 | 0.0394 | 0.0524 | 17% |
| Br–Br | 4.637 | 2 | 0.0056 | 0.0117 | 0.0219 | 0.0325 | 0.0485 | 0.0645 | 13% |
| Sr–Br | 3.195 | 2 | 0.0038 | 0.0063 | 0.0112 | 0.0164 | 0.0244 | 0.0324 | 45% |
| Sr–Br | 3.231 | 2 | 0.0039 | 0.0064 | 0.0114 | 0.0167 | 0.0248 | 0.0329 | 38% |
| Sr–Br | 3.290 | 4 | 0.0048 | 0.0094 | 0.0175 | 0.0258 | 0.0385 | 0.0512 | 25% |
| Sr–Br | 3.291 | 4 | 0.0045 | 0.0084 | 0.0154 | 0.0227 | 0.0338 | 0.0449 | 26% |
| Sr–Br | 3.341 | 4 | 0.0048 | 0.0094 | 0.0174 | 0.0257 | 0.0383 | 0.0510 | 21% |
| Sr–Br | 3.406 | 4 | 0.0050 | 0.0103 | 0.0193 | 0.0286 | 0.0426 | 0.0566 | 12% |
| Ba–Br | 3.351 | 4 | 0.0034 | 0.0059 | 0.0107 | 0.0157 | 0.0234 | 0.0311 | 41% |
| Ba–Br | 3.388 | 4 | 0.0036 | 0.0065 | 0.0119 | 0.0175 | 0.0260 | 0.0346 | 35% |
| Ba–Br | 3.405 | 2 | 0.0038 | 0.0070 | 0.0129 | 0.0190 | 0.0283 | 0.0376 | 35% |

Where a shell is narrow, a measurement sees its thermal σ² and the static variance of its lengths added together. By kind, and split at any gap of over 0.2 Å, these are:

| Pair | Contacts in the primitive cell | Mean length (Å) | Static variance (Å²) | Thermal σ² at 20 K (Å²) | At 300 K | Range of lengths (Å) | Range of σ² at 300 K |
| --- | --- | --- | --- | --- | --- | --- | --- |
| Cl–Cl from 3.36 Å | 4 | 3.372 | 0.0002 | 0.0051 | 0.0144 | 3.358 to 3.386 | 0.0138 to 0.0150 |
| Cl–Cl from 3.60 Å | 2 | 3.602 | 0.0000 | 0.0059 | 0.0189 | 3.602 to 3.602 | 0.0189 to 0.0189 |
| Br–Cl | 36 | 3.642 | 0.0148 | 0.0049 | 0.0179 | 3.529 to 3.872 | 0.0154 to 0.0240 |
| Sr–Cl | 16 | 2.977 | 0.0015 | 0.0041 | 0.0126 | 2.916 to 3.020 | 0.0102 to 0.0146 |
| Ba–Cl | 8 | 3.084 | 0.0007 | 0.0037 | 0.0108 | 3.058 to 3.116 | 0.0098 to 0.0120 |
| Br–Br from 3.89 Å | 12 | 4.094 | 0.0123 | 0.0049 | 0.0254 | 3.893 to 4.249 | 0.0238 to 0.0283 |
| Br–Br from 4.64 Å | 6 | 4.637 | 0.0000 | 0.0051 | 0.0274 | 4.637 to 4.637 | 0.0233 to 0.0325 |
| Sr–Br | 20 | 3.308 | 0.0041 | 0.0046 | 0.0239 | 3.195 to 3.406 | 0.0164 to 0.0286 |
| Ba–Br | 10 | 3.377 | 0.0005 | 0.0036 | 0.0171 | 3.351 to 3.405 | 0.0157 to 0.0190 |

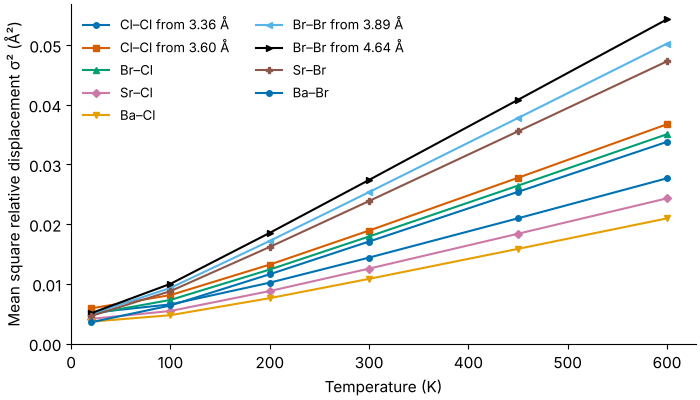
The mean σ² of each kind of near contact in ordering F2-9. A stiff bond has a small value that rises slowly.

#### Pair distribution

Every pair within 13.5 Å adds a Gaussian of variance σ² at its distance. With ρᵢⱼ(r) the pairs of two elements per Å and per atom, each counted from both of its atoms, ρ the atoms per Å³ and w an element's weight, G(r) = Σ wᵢ·wⱼ·ρᵢⱼ(r)/(⟨w⟩²·r) − 4πr·ρ. Here ρ = 1/27.928. For X-rays w is taken as the atomic number, and for neutrons it is the natural element's scattering length in pymatgen's table. At 300 K, in 1/Å²:

| r (Å) | X-rays | neutrons |
| --- | --- | --- |
| 1.20 | −0.54 | −0.54 |
| 1.30 | −0.58 | −0.58 |
| 1.40 | −0.63 | −0.63 |
| 1.50 | −0.67 | −0.67 |
| 1.60 | −0.72 | −0.72 |
| 1.70 | −0.76 | −0.76 |
| 1.80 | −0.81 | −0.81 |
| 1.90 | −0.85 | −0.85 |
| 2.00 | −0.90 | −0.90 |
| 2.10 | −0.94 | −0.94 |
| 2.20 | −0.99 | −0.99 |
| 2.30 | −1.03 | −1.03 |
| 2.40 | −1.08 | −1.08 |
| 2.50 | −1.12 | −1.12 |
| 2.60 | −1.16 | −1.16 |
| 2.70 | −1.13 | −1.06 |
| 2.80 | −0.77 | −0.39 |
| 2.90 | 0.12 | 1.00 |
| 3.00 | 1.08 | 1.88 |
| 3.10 | 1.59 | 1.59 |
| 3.20 | 2.04 | 1.19 |
| 3.30 | 2.73 | 1.56 |
| 3.40 | 2.82 | 2.23 |
| 3.50 | 1.98 | 2.55 |
| 3.60 | 0.81 | 2.07 |
| 3.70 | −0.13 | 0.99 |
| 3.80 | −0.60 | 0.10 |
| 3.90 | −0.77 | −0.47 |
| 4.00 | −0.86 | −0.87 |
| 4.10 | −0.97 | −1.16 |
| 4.20 | −1.14 | −1.35 |
| 4.30 | −1.22 | −1.44 |
| 4.40 | −0.88 | −1.23 |
| 4.50 | 0.01 | −0.71 |
| 4.60 | 0.71 | −0.28 |
| 4.70 | 0.43 | −0.39 |
| 4.80 | −0.24 | −0.74 |
| 4.90 | −0.29 | −0.77 |
| 5.00 | 0.12 | −0.45 |
| 5.10 | 0.22 | −0.27 |
| 5.20 | −0.03 | −0.32 |
| 5.30 | −0.23 | −0.18 |
| 5.40 | −0.22 | 0.29 |
| 5.50 | −0.02 | 0.82 |
| 5.60 | 0.18 | 1.07 |
| 5.70 | 0.14 | 0.89 |
| 5.80 | −0.05 | 0.49 |
| 5.90 | −0.05 | 0.24 |
| 6.00 | 0.13 | 0.19 |
| 6.10 | 0.17 | 0.13 |
| 6.20 | −0.01 | −0.03 |
| 6.30 | −0.13 | −0.17 |
| 6.40 | 0.07 | −0.26 |
| 6.50 | 0.43 | −0.28 |
| 6.60 | 0.57 | −0.19 |
| 6.70 | 0.45 | 0.09 |
| 6.80 | 0.30 | 0.45 |
| 6.90 | 0.05 | 0.49 |
| 7.00 | −0.33 | 0.10 |
| 7.10 | −0.49 | −0.16 |
| 7.20 | −0.13 | 0.16 |
| 7.30 | 0.53 | 0.86 |
| 7.40 | 0.82 | 1.30 |
| 7.50 | 0.41 | 1.01 |
| 7.60 | −0.32 | 0.21 |
| 7.70 | −0.75 | −0.46 |
| 7.80 | −0.70 | −0.67 |
| 7.90 | −0.53 | −0.70 |
| 8.00 | −0.39 | −0.79 |

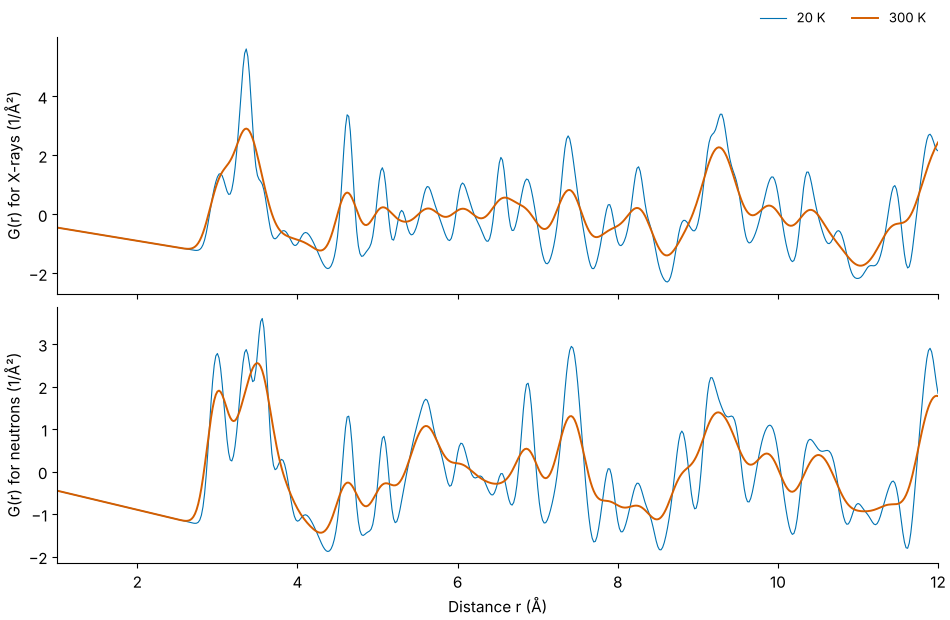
The reduced pair distribution function of ordering F2-9 at 20 and 300 K, weighted for X-rays and for neutrons. The peaks' widths come from harmonic vibration alone, with no instrument's blur.

#### Kinetic energies and isotopes

An atom's kinetic energy K is half of its share of every mode's energy, and its mean force constant is its mass times its mean square angular frequency. K exceeds the classical 3kT/2 by an amount that, when hot, goes as the force constant over the mass, so among one element's sites the stiffest draws the heavy isotopes most. Modes too soft to count elsewhere are given their classical energy here. For a nominal isotope one unit heavier than the element's mean mass m, whether or not it has one, ln β = (K/kT − 3/2)/(m + 1), to first order in the mass. For the first site below at 300 K that is (41.017/25.852 − 1.5)/(35.45 + 1) = 2.38×10⁻³. Between two phases at equilibrium the difference of their 1000 ln β is the vibrational part of the fractionation, per thousand. In the heaviest elements the nucleus's size matters more.

| Element | Atoms | Nearest neighbour (Å) | K at 20 K (meV) | K at 300 K | K at 600 K | Force constant (N/m) | 1000 ln β at 300 K | At 600 K |
| --- | --- | --- | --- | --- | --- | --- | --- | --- |
| Cl | 2 | 2.979 | 15.811 | 41.017 | 78.686 | 64 | 2.38 | 0.60 |
| Cl | 2 | 2.944 | 15.340 | 40.901 | 78.628 | 60 | 2.25 | 0.57 |
| Cl | 2 | 2.916 | 16.104 | 41.128 | 78.744 | 67 | 2.49 | 0.63 |
| Br | 2 | 3.195 | 8.925 | 39.515 | 77.926 | 47 | 0.35 | 0.09 |
| Br | 2 | 3.341 | 8.509 | 39.446 | 77.891 | 43 | 0.32 | 0.08 |
| Br | 2 | 3.231 | 8.225 | 39.410 | 77.873 | 40 | 0.30 | 0.08 |
| Sr | 2 | 2.930 | 9.733 | 39.696 | 78.018 | 64 | 0.40 | 0.10 |
| Sr | 2 | 2.916 | 9.281 | 39.620 | 77.979 | 59 | 0.37 | 0.09 |
| Ba | 2 | 3.058 | 8.527 | 39.497 | 77.917 | 79 | 0.20 | 0.05 |

### Ordering F2-1

The phonons are the learned potential's, from a supercell of 216 atoms and a mesh of 16×10×6 wave vectors. Distances are those of its static structure, with no thermal expansion.

#### Near contacts

Each row is a set of contacts that symmetry makes equal, in the first shell of its two elements. Two elements are listed if their shortest distance is within 1.25 times the larger of their nearest-neighbour distances. A shell ends at the widest gap in their distances that begins within 1.35 times the shortest. σ² is in Å². The last column is the share of the two atoms' separate motion at 300 K that their moving together removes.

| Pair | Length (Å) | In the primitive cell | σ² at 20 K | σ² at 100 K | σ² at 200 K | σ² at 300 K | σ² at 450 K | σ² at 600 K | Correlation |
| --- | --- | --- | --- | --- | --- | --- | --- | --- | --- |
| Cl–Cl | 3.330 | 2 | 0.0051 | 0.0063 | 0.0097 | 0.0137 | 0.0199 | 0.0263 | 49% |
| Cl–Cl | 3.358 | 2 | 0.0049 | 0.0062 | 0.0094 | 0.0132 | 0.0192 | 0.0253 | 44% |
| Cl–Cl | 3.433 | 2 | 0.0055 | 0.0071 | 0.0112 | 0.0159 | 0.0232 | 0.0306 | 45% |
| Br–Cl | 3.569 | 4 | 0.0046 | 0.0066 | 0.0111 | 0.0159 | 0.0234 | 0.0311 | 41% |
| Br–Cl | 3.599 | 2 | 0.0046 | 0.0067 | 0.0112 | 0.0161 | 0.0237 | 0.0313 | 37% |
| Br–Cl | 3.603 | 4 | 0.0047 | 0.0068 | 0.0114 | 0.0165 | 0.0243 | 0.0322 | 39% |
| Br–Cl | 3.604 | 4 | 0.0049 | 0.0071 | 0.0121 | 0.0174 | 0.0257 | 0.0340 | 41% |
| Br–Cl | 3.633 | 4 | 0.0049 | 0.0072 | 0.0121 | 0.0175 | 0.0258 | 0.0342 | 38% |
| Br–Cl | 3.636 | 4 | 0.0050 | 0.0075 | 0.0128 | 0.0185 | 0.0273 | 0.0361 | 39% |
| Br–Cl | 3.639 | 4 | 0.0050 | 0.0074 | 0.0126 | 0.0182 | 0.0268 | 0.0355 | 41% |
| Br–Cl | 3.659 | 2 | 0.0050 | 0.0073 | 0.0124 | 0.0179 | 0.0263 | 0.0349 | 37% |
| Br–Cl | 3.672 | 4 | 0.0051 | 0.0077 | 0.0131 | 0.0189 | 0.0280 | 0.0371 | 39% |
| Br–Cl | 3.772 | 2 | 0.0051 | 0.0078 | 0.0135 | 0.0196 | 0.0289 | 0.0383 | 29% |
| Br–Cl | 3.957 | 2 | 0.0057 | 0.0094 | 0.0165 | 0.0241 | 0.0357 | 0.0474 | 25% |
| Sr–Cl | 2.928 | 4 | 0.0038 | 0.0048 | 0.0075 | 0.0105 | 0.0154 | 0.0203 | 61% |
| Sr–Cl | 2.959 | 2 | 0.0039 | 0.0050 | 0.0079 | 0.0112 | 0.0164 | 0.0217 | 54% |
| Sr–Cl | 2.981 | 4 | 0.0042 | 0.0055 | 0.0089 | 0.0127 | 0.0186 | 0.0246 | 52% |
| Sr–Cl | 3.007 | 2 | 0.0045 | 0.0061 | 0.0100 | 0.0143 | 0.0210 | 0.0278 | 51% |
| Sr–Cl | 3.012 | 4 | 0.0044 | 0.0060 | 0.0098 | 0.0141 | 0.0207 | 0.0274 | 49% |
| Sr–Cl | 3.041 | 2 | 0.0047 | 0.0066 | 0.0111 | 0.0160 | 0.0236 | 0.0312 | 43% |
| Ba–Cl | 3.038 | 2 | 0.0034 | 0.0043 | 0.0067 | 0.0094 | 0.0137 | 0.0181 | 60% |
| Ba–Cl | 3.056 | 2 | 0.0034 | 0.0043 | 0.0067 | 0.0094 | 0.0138 | 0.0182 | 58% |
| Ba–Cl | 3.092 | 2 | 0.0036 | 0.0047 | 0.0074 | 0.0106 | 0.0154 | 0.0204 | 55% |
| Br–Br | 3.796 | 2 | 0.0044 | 0.0077 | 0.0139 | 0.0204 | 0.0303 | 0.0402 | 37% |
| Br–Br | 3.859 | 2 | 0.0046 | 0.0082 | 0.0149 | 0.0220 | 0.0327 | 0.0435 | 33% |
| Br–Br | 4.188 | 2 | 0.0049 | 0.0094 | 0.0173 | 0.0255 | 0.0379 | 0.0504 | 20% |
| Br–Br | 4.250 | 2 | 0.0047 | 0.0088 | 0.0161 | 0.0238 | 0.0354 | 0.0470 | 20% |
| Br–Br | 4.301 | 2 | 0.0048 | 0.0090 | 0.0165 | 0.0243 | 0.0362 | 0.0482 | 21% |
| Br–Br | 4.368 | 2 | 0.0051 | 0.0097 | 0.0180 | 0.0266 | 0.0396 | 0.0527 | 20% |
| Br–Br | 4.560 | 2 | 0.0046 | 0.0084 | 0.0153 | 0.0225 | 0.0335 | 0.0445 | 21% |
| Br–Br | 4.560 | 2 | 0.0049 | 0.0092 | 0.0170 | 0.0251 | 0.0373 | 0.0496 | 20% |
| Br–Br | 4.560 | 2 | 0.0051 | 0.0100 | 0.0186 | 0.0275 | 0.0409 | 0.0544 | 17% |
| Sr–Br | 3.210 | 2 | 0.0039 | 0.0064 | 0.0115 | 0.0168 | 0.0249 | 0.0331 | 40% |
| Sr–Br | 3.231 | 2 | 0.0039 | 0.0064 | 0.0114 | 0.0167 | 0.0247 | 0.0329 | 40% |
| Sr–Br | 3.294 | 4 | 0.0044 | 0.0081 | 0.0147 | 0.0217 | 0.0323 | 0.0429 | 27% |
| Sr–Br | 3.295 | 4 | 0.0043 | 0.0078 | 0.0142 | 0.0209 | 0.0311 | 0.0413 | 28% |
| Sr–Br | 3.373 | 2 | 0.0051 | 0.0106 | 0.0197 | 0.0292 | 0.0435 | 0.0579 | 15% |
| Sr–Br | 3.385 | 4 | 0.0047 | 0.0092 | 0.0170 | 0.0251 | 0.0374 | 0.0498 | 18% |
| Ba–Br | 3.356 | 4 | 0.0035 | 0.0061 | 0.0110 | 0.0162 | 0.0241 | 0.0320 | 40% |
| Ba–Br | 3.377 | 4 | 0.0037 | 0.0067 | 0.0123 | 0.0182 | 0.0270 | 0.0359 | 37% |
| Ba–Br | 3.387 | 4 | 0.0036 | 0.0064 | 0.0117 | 0.0172 | 0.0256 | 0.0340 | 37% |

Where a shell is narrow, a measurement sees its thermal σ² and the static variance of its lengths added together. By kind, and split at any gap of over 0.2 Å, these are:

| Pair | Contacts in the primitive cell | Mean length (Å) | Static variance (Å²) | Thermal σ² at 20 K (Å²) | At 300 K | Range of lengths (Å) | Range of σ² at 300 K |
| --- | --- | --- | --- | --- | --- | --- | --- |
| Cl–Cl | 6 | 3.374 | 0.0019 | 0.0052 | 0.0143 | 3.330 to 3.433 | 0.0132 to 0.0159 |
| Br–Cl | 36 | 3.650 | 0.0075 | 0.0049 | 0.0180 | 3.569 to 3.957 | 0.0159 to 0.0241 |
| Sr–Cl | 18 | 2.983 | 0.0014 | 0.0042 | 0.0129 | 2.928 to 3.041 | 0.0105 to 0.0160 |
| Ba–Cl | 6 | 3.062 | 0.0005 | 0.0034 | 0.0098 | 3.038 to 3.092 | 0.0094 to 0.0106 |
| Br–Br from 3.80 Å | 4 | 3.827 | 0.0010 | 0.0045 | 0.0212 | 3.796 to 3.859 | 0.0204 to 0.0220 |
| Br–Br from 4.19 Å | 14 | 4.398 | 0.0221 | 0.0049 | 0.0250 | 4.188 to 4.560 | 0.0225 to 0.0275 |
| Sr–Br | 18 | 3.307 | 0.0036 | 0.0044 | 0.0220 | 3.210 to 3.385 | 0.0167 to 0.0292 |
| Ba–Br | 12 | 3.373 | 0.0002 | 0.0036 | 0.0172 | 3.356 to 3.387 | 0.0162 to 0.0182 |

#### Pair distribution

Every pair within 13.5 Å adds a Gaussian of variance σ² at its distance. With ρᵢⱼ(r) the pairs of two elements per Å and per atom, each counted from both of its atoms, ρ the atoms per Å³ and w an element's weight, G(r) = Σ wᵢ·wⱼ·ρᵢⱼ(r)/(⟨w⟩²·r) − 4πr·ρ. Here ρ = 1/27.894. For X-rays w is taken as the atomic number, and for neutrons it is the natural element's scattering length in pymatgen's table. At 300 K, in 1/Å²:

| r (Å) | X-rays | neutrons |
| --- | --- | --- |
| 1.20 | −0.54 | −0.54 |
| 1.30 | −0.59 | −0.59 |
| 1.40 | −0.63 | −0.63 |
| 1.50 | −0.68 | −0.68 |
| 1.60 | −0.72 | −0.72 |
| 1.70 | −0.77 | −0.77 |
| 1.80 | −0.81 | −0.81 |
| 1.90 | −0.86 | −0.86 |
| 2.00 | −0.90 | −0.90 |
| 2.10 | −0.95 | −0.95 |
| 2.20 | −0.99 | −0.99 |
| 2.30 | −1.04 | −1.04 |
| 2.40 | −1.08 | −1.08 |
| 2.50 | −1.13 | −1.13 |
| 2.60 | −1.16 | −1.16 |
| 2.70 | −1.13 | −1.06 |
| 2.80 | −0.75 | −0.36 |
| 2.90 | 0.18 | 1.14 |
| 3.00 | 1.08 | 2.06 |
| 3.10 | 1.39 | 1.56 |
| 3.20 | 1.92 | 1.16 |
| 3.30 | 2.85 | 1.61 |
| 3.40 | 2.88 | 2.03 |
| 3.50 | 1.97 | 2.28 |
| 3.60 | 1.09 | 2.38 |
| 3.70 | 0.31 | 1.57 |
| 3.80 | −0.47 | 0.17 |
| 3.90 | −1.03 | −0.84 |
| 4.00 | −1.31 | −1.29 |
| 4.10 | −1.35 | −1.43 |
| 4.20 | −1.24 | −1.39 |
| 4.30 | −0.99 | −1.21 |
| 4.40 | −0.41 | −0.83 |
| 4.50 | 0.43 | −0.38 |
| 4.60 | 0.68 | −0.32 |
| 4.70 | 0.02 | −0.73 |
| 4.80 | −0.66 | −1.11 |
| 4.90 | −0.70 | −1.15 |
| 5.00 | −0.20 | −0.91 |
| 5.10 | 0.31 | −0.50 |
| 5.20 | 0.33 | 0.08 |
| 5.30 | 0.19 | 0.75 |
| 5.40 | 0.35 | 1.26 |
| 5.50 | 0.52 | 1.26 |
| 5.60 | 0.28 | 0.81 |
| 5.70 | −0.29 | 0.23 |
| 5.80 | −0.71 | −0.16 |
| 5.90 | −0.62 | −0.19 |
| 6.00 | −0.20 | −0.08 |
| 6.10 | 0.07 | −0.09 |
| 6.20 | 0.10 | −0.21 |
| 6.30 | 0.18 | −0.24 |
| 6.40 | 0.44 | −0.18 |
| 6.50 | 0.54 | −0.16 |
| 6.60 | 0.25 | −0.22 |
| 6.70 | −0.19 | −0.20 |
| 6.80 | −0.35 | 0.07 |
| 6.90 | −0.06 | 0.58 |
| 7.00 | 0.46 | 1.03 |
| 7.10 | 0.83 | 1.11 |
| 7.20 | 0.86 | 0.98 |
| 7.30 | 0.55 | 0.88 |
| 7.40 | 0.01 | 0.74 |
| 7.50 | −0.49 | 0.38 |
| 7.60 | −0.77 | −0.16 |
| 7.70 | −0.81 | −0.62 |
| 7.80 | −0.66 | −0.85 |
| 7.90 | −0.36 | −0.88 |
| 8.00 | 0.03 | −0.85 |

#### Kinetic energies and isotopes

An atom's kinetic energy K is half of its share of every mode's energy, and its mean force constant is its mass times its mean square angular frequency. K exceeds the classical 3kT/2 by an amount that, when hot, goes as the force constant over the mass, so among one element's sites the stiffest draws the heavy isotopes most. Modes too soft to count elsewhere are given their classical energy here. For a nominal isotope one unit heavier than the element's mean mass m, whether or not it has one, ln β = (K/kT − 3/2)/(m + 1), to first order in the mass. For the first site below at 300 K that is (41.062/25.852 − 1.5)/(35.45 + 1) = 2.42×10⁻³. Between two phases at equilibrium the difference of their 1000 ln β is the vibrational part of the fractionation, per thousand. In the heaviest elements the nucleus's size matters more.

| Element | Atoms | Nearest neighbour (Å) | K at 20 K (meV) | K at 300 K | K at 600 K | Force constant (N/m) | 1000 ln β at 300 K | At 600 K |
| --- | --- | --- | --- | --- | --- | --- | --- | --- |
| Cl | 2 | 2.928 | 15.907 | 41.062 | 78.710 | 65 | 2.42 | 0.61 |
| Cl | 2 | 3.007 | 15.102 | 40.845 | 78.599 | 59 | 2.19 | 0.55 |
| Cl | 2 | 2.959 | 16.226 | 41.157 | 78.758 | 68 | 2.52 | 0.64 |
| Br | 2 | 3.210 | 9.093 | 39.540 | 77.939 | 49 | 0.36 | 0.09 |
| Br | 2 | 3.295 | 8.395 | 39.422 | 77.879 | 41 | 0.31 | 0.08 |
| Br | 2 | 3.231 | 8.426 | 39.427 | 77.882 | 41 | 0.31 | 0.08 |
| Sr | 2 | 2.928 | 9.456 | 39.650 | 77.995 | 61 | 0.38 | 0.10 |
| Sr | 2 | 2.959 | 9.827 | 39.708 | 78.024 | 65 | 0.41 | 0.10 |
| Ba | 2 | 3.038 | 8.484 | 39.484 | 77.911 | 77 | 0.20 | 0.05 |

### Limits

As a test, six supercells were drawn from the harmonic phonons' own distribution of displacements, with zero-point motion. This is the rms force that the harmonic constants miss in them, as a share of the whole, at the first of 100, 300 and 600 K where it passes 40%. A large share need not shift an element's mean frequency much.

| T (K) | All atoms of ordering F2-9 | Cl | Br | Sr | Ba |
| --- | --- | --- | --- | --- | --- |
| 600 | 43% | 34% | 48% | 50% | 38% |

| T (K) | All atoms of ordering F2-1 | Cl | Br | Sr | Ba |
| --- | --- | --- | --- | --- | --- |
| 600 | 42% | 38% | 41% | 48% | 36% |

The motion is harmonic, so the peaks are symmetric. These values have no error bar of their own. In ordering F2-9 43% of the rms force at 600 K isn't harmonic, so its values at that temperature and above are rough. In ordering F2-1 42% of the rms force at 600 K isn't harmonic, so its values at that temperature and above are rough. No separate long-range electric term is added to the phonons, so the splitting of longitudinal from transverse optical modes is missing at Γ and rough near it. A shell ends at the widest gap in its distances that begins within 1.35 times the shortest. For loose contacts a small change of structure can move that end far, so their counts and means can't be compared between polymorphs. The Cl–Cl contacts stop at 3.602 Å, and the next is at 4.637 Å. The Br–Cl contacts stop at 3.872 Å, and the next is at 5.105 Å. The Br–Br contacts stop at 4.637 Å, and the next is at 5.633 Å.

## Optical properties of BaSr2Br3Cl3 in polymorph F2

Values are weighted means over 2 orderings of this polymorph, ordering F2-9 (P21/m) (71%) and ordering F2-1 (P21/m) (28%), which together stand for 99% of its weight at 300 K. Each one's share includes the orderings that it stands for, which have no DFT of their own.

### Ordering F2-9 (P21/m)

#### Set-up

The cell has 18 atoms, and these vectors in Å, which fix the axes x, y and z and all fractional coordinates: a₁ = (0.0000, -4.6572, 0.0000); a₂ = (-7.9405, 0.0000, -0.0033); a₃ = (0.0787, 0.0000, -13.7919). The ground state is that of r²SCAN+rVV10 in VASP, at 600 eV on a 5×3×2 mesh, with 144 valence electrons.

```
       N       E                     dE             d eps       ncg     rms          rms(c)
DAV:   1    -0.294954467935E+03   -0.29495E+03   -0.47200E+00  2535   0.967E+00    0.181E+01
DAV:   2    -0.294963645399E+03   -0.91775E-02   -0.61871E-01  3480   0.430E+00    0.991E+00
DAV:   3    -0.294923794330E+03    0.39851E-01   -0.26181E-01  2850   0.197E+00    0.126E+00
DAV:   4    -0.294926224623E+03   -0.24303E-02   -0.69461E-02  3210   0.110E+00    0.939E-01
DAV:   5    -0.294925059252E+03    0.11654E-02   -0.41684E-03  3030   0.280E-01    0.516E-01
DAV:   6    -0.294924665680E+03    0.39357E-03   -0.35071E-03  3210   0.200E-01    0.116E-01
DAV:   7    -0.294924621437E+03    0.44244E-04   -0.26665E-04  3135   0.693E-02    0.620E-02
DAV:   8    -0.294924606623E+03    0.14813E-04   -0.20840E-04  3420   0.492E-02    0.225E-02
DAV:   9    -0.294924594500E+03    0.12123E-04   -0.48378E-05  2880   0.316E-02    0.897E-03
DAV:  10    -0.294924595616E+03   -0.11160E-05   -0.22618E-05  2670   0.210E-02
   1 F= -.29492460E+03 E0= -.29492460E+03  d E =-.911588E-25
```

Its density was then held while many empty bands were found on other meshes. ε₂ is the sum of the squared dipoles of all the vertical transitions at each energy, integrated by tetrahedra, and ε₁ follows from it by the Kramers–Kronig relation. This treats electrons and holes as independent, so it has no excitons, no local fields and no transitions that need a phonon. These are the optical run's main settings.

```
ENCUT = 600
NBANDS = 225
ISMEAR = -5
SIGMA = 0.03
METAGGA = R2SCAN
LUSE_VDW = True
BPARAM = 11.95
CPARAM = 0.0093
ICHARG = 11
LOPTICS = True
OMEGAMAX = 120
NEDOS = 12001
CSHIFT = 1e-06
```

#### Convergence

On the 4×3×1 mesh VASP's real part begins with the static tensor:

```
  frequency dependent      REAL DIELECTRIC FUNCTION (independent particle, no local field effects) density-density
     E(ev)        X           Y           Z          XY          YZ          ZX
    0.000000    3.553106    3.554761    3.549586    0.000000    0.000000   -0.000493
```

On the 6×4×2 mesh VASP's real part begins with the static tensor:

```
  frequency dependent      REAL DIELECTRIC FUNCTION (independent particle, no local field effects) density-density
     E(ev)        X           Y           Z          XY          YZ          ZX
    0.000000    3.542035    3.548885    3.536669    0.000000    0.000000   -0.002552
```

| Mesh | Distinct points | Bands | Complete to (eV) | Least direct gap (eV) | ε₁(0) along x | Along y | Along z | Mean |
| --- | --- | --- | --- | --- | --- | --- | --- | --- |
| 4×3×1 | 6 | 230 | 23.16 | 4.989 | 3.553 | 3.555 | 3.550 | 3.553 |
| 6×4×2 | 24 | 225 | 22.6 | 4.989 | 3.542 | 3.549 | 3.537 | 3.543 |

A run is complete up to its top band's lowest level, measured from the valence top. VASP rounds the number of bands up to suit its processors, so two meshes can have unlike numbers. The finer mesh is the one used from here on. As a check, the static limit was also summed directly from the dipoles at the mesh's points, as ε = 1 + (8π e²/V) Σ w r²/ΔE, where r² is the squared dipole as a mean over x, y and z, with e² = 14.400 eV Å, V = 510.04 Å³ and w each point's weight with its spins. That gives 3.544, against 3.543 from VASP. Up to 20 eV, where both runs are complete, this sum is 3.380 on the coarser mesh and 3.377 on the finer. The table shows how this sum and the oscillator strengths build up with the transitions' energy.

| Up to (eV) | ε₁(0) so far | Electrons' worth of strength |
| --- | --- | --- |
| 5 | 1.000 | 0.00 |
| 6 | 1.023 | 0.28 |
| 7 | 1.290 | 4.66 |
| 8 | 1.904 | 17.41 |
| 9 | 2.309 | 28.15 |
| 10 | 2.518 | 35.04 |
| 11 | 2.693 | 42.19 |
| 12 | 2.831 | 48.93 |
| 14 | 3.068 | 63.71 |
| 16 | 3.192 | 73.86 |
| 18 | 3.302 | 85.74 |
| 20 | 3.377 | 95.58 |
| 22 | 3.415 | 101.79 |
| 24 | 3.493 | 117.14 |
| 26 | 3.521 | 123.30 |
| 28 | 3.530 | 125.76 |
| 30 | 3.536 | 127.55 |
| all | 3.544 | 131.07 |

A complete set of bands would give about the cell's 144 electrons, so 13 are missing, all in transitions above 22.6 eV. One electron's strength at the energy ΔE adds (4π e² ħ²/mV)/ΔE² = 2.70 eV²/ΔE² to the static permittivity. So the permittivity here is too low, by at most 13 × 2.70/22.6² = 0.07, and by less as far as those transitions lie higher.

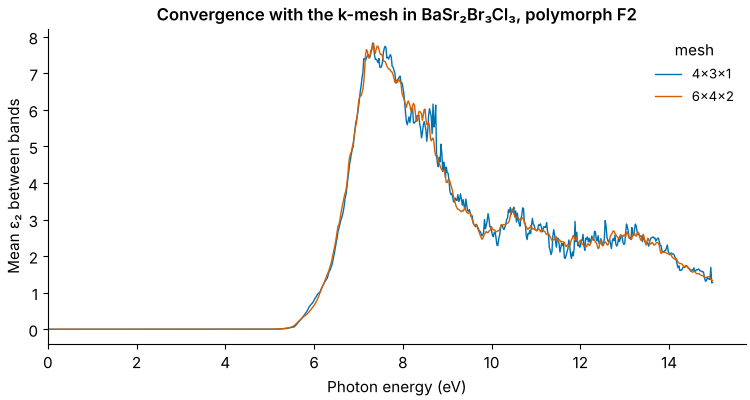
Ordering F2-9 (P21/m). The mean ε₂ of transitions between bands on each k-mesh, as calculated, with no shift and no further smoothing.

#### The gap

The band edges were sought on the finer mesh and in a further run at the held density, at Γ and at the band edges' own points. These are VASP's levels in eV round the gap, where the edges and the least direct gap lie.

```
 k-point     1 :       0.0000    0.0000    0.0000
  band No.  band energies     occupation
     71       1.4297      2.00000
     72       1.4434      2.00000
     73       6.4324      0.00000
     74       6.9932      0.00000
```

So r²SCAN+rVV10 has the valence top at Γ and the conduction bottom at Γ, and its gap is 6.4324 − 1.4434 = 4.989 eV. The least direct gap is 4.989 eV, at Γ.

A semilocal functional tends to make gaps too narrow, so the levels were calculated again in the hybrid HSE06. A gap needs fewer k-points than a spectrum does. It was run at 500 eV on a 3×2×1 mesh, with the band edges' own points added at no weight where the mesh lacks them. r²SCAN was run first with the same settings and no rVV10, to give the starting orbitals and a gap to compare with.

```
 k-point     1 :       0.0000    0.0000    0.0000
  band No.  band energies     occupation
     71       1.4398      2.00000
     72       1.4540      2.00000
     73       6.4983      0.00000
     74       7.0669      0.00000
```

Its gap is 6.4983 − 1.4540 = 5.044 eV, and its least direct gap among these few points 5.044 eV. The hybrid then took these settings and cycles.

```
ENCUT = 500
NBANDS = 105
GGA = PE
LHFCALC = True
HFSCREEN = 0.20787
PRECFOCK = Fast
```

```
       N       E                     dE             d eps       ncg     rms          rms(c)
DAV:   1    -0.109570477284E+03   -0.10957E+03   -0.27045E+00   975   0.694E+00    0.464E+00
DAV:   2    -0.109594184851E+03   -0.23708E-01   -0.15818E-01  1245   0.189E+00    0.797E+00
DAV:   3    -0.109594192084E+03   -0.72336E-05   -0.40592E-03  1320   0.222E-01    0.664E+00
DAV:   4    -0.109593923617E+03    0.26847E-03   -0.19069E-03  1080   0.139E-01    0.512E+00
DAV:   5    -0.109594036729E+03   -0.11311E-03   -0.66108E-04   795   0.113E-01    0.387E+00
DAV:   6    -0.109594178650E+03   -0.14192E-03   -0.29646E-04   735   0.134E-01    0.291E+00
DAV:   7    -0.109594289680E+03   -0.11103E-03   -0.26225E-04   705   0.133E-01
   1 F= -.10959429E+03 E0= -.10959429E+03  d E =-.110738E-10
```

These are its levels at every point that was run.

```
 k-point     1 :       0.0000    0.0000    0.0000
  band No.  band energies     occupation
     71       0.9454      2.00000
     72       0.9633      2.00000
     73       6.6779      0.00000
     74       7.0689      0.00000
 k-point     2 :       0.3333    0.0000    0.0000
  band No.  band energies     occupation
     71       0.7168      2.00000
     72       0.8642      2.00000
     73       7.7068      0.00000
     74       7.9804      0.00000
 k-point     3 :       0.0000    0.5000    0.0000
  band No.  band energies     occupation
     71       0.8050      2.00000
     72       0.8954      2.00000
     73       7.2608      0.00000
     74       7.4936      0.00000
 k-point     4 :       0.3333    0.5000    0.0000
  band No.  band energies     occupation
     71       0.8351      2.00000
     72       0.8758      2.00000
     73       8.0489      0.00000
     74       8.1307      0.00000
```

The valence top lies at Γ and the conduction bottom at Γ, so the gap is 6.6779 − 0.9633 = 5.715 eV. Among these points the least direct gap is 5.715 eV, at Γ. At the same settings the hybrid thus changes the gap by +0.670 eV. Those settings, with no rVV10, a lower cutoff and fewer points, take the gap from r²SCAN+rVV10's 4.989 to 5.044 eV, which no error bar here covers. Against the gap of the spectrum's own bands, HSE06's lies 5.7146 − 4.9890 = 0.7256 eV higher. Moving all their empty levels up by that puts their least direct gap at 4.989 + 0.726 = 5.71 eV.

For an error bar both were run again on a 2×2×1 mesh. First r²SCAN, then HSE06:

```
 k-point     1 :       0.0000    0.0000    0.0000
  band No.  band energies     occupation
     71       1.4430      2.00000
     72       1.4580      2.00000
     73       6.4988      0.00000
     74       7.0686      0.00000
```

```
 k-point     1 :       0.0000    0.0000    0.0000
  band No.  band energies     occupation
     71       0.9475      2.00000
     72       0.9665      2.00000
     73       6.6807      0.00000
     74       7.0732      0.00000
```

Here the gaps are 6.4988 − 1.4580 = 5.041 eV and 6.6807 − 0.9665 = 5.714 eV, so the hybrid's change is +0.673 eV. HSE06's gaps on the two meshes differ by |5.7146 − 5.7142| = 0.0004 eV.

Heavy atoms' orbitals make up part of the band edges, so r²SCAN was also run with spinors and spin–orbit coupling, self-consistently on a 3×2×1 mesh with the band edges' own points added. Without the coupling it gave edges that are already printed above. These are the edges with it, where each level holds one electron.

```
 k-point     1 :       0.0000    0.0000    0.0000
  band No.  band energies     occupation
    141       1.5364      1.00000
    142       1.5364      1.00000
    143       1.5827      1.00000
    144       1.5827      1.00000
    145       6.4965      0.00000
    146       6.4965      0.00000
    147       7.0657      0.00000
    148       7.0657      0.00000
```

The gap goes from 6.4983 − 1.4540 = 5.044 eV to 6.4965 − 1.5827 = 4.914 eV, a change of -0.130 eV. Added to HSE06's gap, that gives 5.58 eV. The spectrum below leaves the coupling out.

#### Which transitions are allowed

A transition's oscillator strength along an axis is f = ΔE |r|² / (ħ²/2m), with r the dipole between its two states, read from VASP's file WAVEDER. It is added up over degenerate levels, for one spin. ħ²/2m is 3.810 eV Å². Here and below, physical constants are CODATA's. V1 is the highest filled band and C1 the lowest empty one. Here a transition counts as allowed if f reaches 0.05 along some axis, as forbidden if it stays under 0.001, and as weak in between. These are the lowest at the points of the further run, among those from at most the 11 highest filled bands to at most the 7 lowest empty ones, with r²SCAN+rVV10's own energies.

At Γ:

| ΔE (eV) | From | To | r² along x, y, z (Å²) | f along x | f along y | f along z | Kind |
| --- | --- | --- | --- | --- | --- | --- | --- |
| 4.989 | V1 (Br p 74% and Cl p 23%) | C1 (Sr d 49%, Ba d 30% and Br d 10%) | 0.0000, 0.0000, 0.0000 | 0.0000 | 0.0000 | 0.0000 | forbidden |
| 5.003 | V2 (Br p 74% and Cl p 24%) | C1 (Sr d 49%, Ba d 30% and Br d 10%) | 0.0000, 0.0000, 0.0000 | 0.0000 | 0.0000 | 0.0000 | forbidden |
| 5.067 | V3 (Br p 67% and Cl p 31%) | C1 (Sr d 49%, Ba d 30% and Br d 10%) | 0.0000, 0.0000, 0.0000 | 0.0000 | 0.0000 | 0.0000 | forbidden |
| 5.154 | V4 (Br p 73% and Cl p 24%) | C1 (Sr d 49%, Ba d 30% and Br d 10%) | 0.0000, 0.0000, 0.0000 | 0.0000 | 0.0000 | 0.0000 | forbidden |
| 5.289 | V5 (Br p 72% and Cl p 24%) | C1 (Sr d 49%, Ba d 30% and Br d 10%) | 0.0762, 0.0000, 0.0001 | 0.1058 | 0.0000 | 0.0001 | allowed |
| 5.422 | V6 (Br p 71% and Cl p 25%) | C1 (Sr d 49%, Ba d 30% and Br d 10%) | 0.0000, 0.0000, 0.0000 | 0.0000 | 0.0000 | 0.0000 | forbidden |
| 5.483 | V7 (Br p 74% and Cl p 23%) | C1 (Sr d 49%, Ba d 30% and Br d 10%) | 0.0000, 0.1441, 0.0000 | 0.0000 | 0.2073 | 0.0000 | allowed |
| 5.487 | V8 (Br p 73% and Cl p 23%) | C1 (Sr d 49%, Ba d 30% and Br d 10%) | 0.0000, 0.0000, 0.0000 | 0.0000 | 0.0000 | 0.0000 | forbidden |
| 5.499 | V9 (Br p 82% and Cl p 13%) | C1 (Sr d 49%, Ba d 30% and Br d 10%) | 0.0083, 0.0000, 0.0082 | 0.0120 | 0.0000 | 0.0118 | weak |
| 5.550 | V1 (Br p 74% and Cl p 23%) | C2 (Sr d 27%, Sr s 26% and Br s 23%) | 0.7695, 0.0000, 0.0165 | 1.1208 | 0.0000 | 0.0240 | allowed |
| 5.563 | V2 (Br p 74% and Cl p 24%) | C2 (Sr d 27%, Sr s 26% and Br s 23%) | 0.0007, 0.0000, 0.8425 | 0.0010 | 0.0000 | 1.2303 | allowed |
| 5.628 | V3 (Br p 67% and Cl p 31%) | C2 (Sr d 27%, Sr s 26% and Br s 23%) | 0.0000, 0.6858, 0.0000 | 0.0000 | 1.0130 | 0.0000 | allowed |

The lowest transition, at Γ, goes from Br p 74% and Cl p 23% to Sr d 49%, Ba d 30% and Br d 10%. It is forbidden. The lowest allowed one at the points listed lies 0.300 eV higher, at Γ.

#### The spectrum

These are rows of VASP's imaginary part, every 0.1 eV and then every 0.5, on the 6×4×2 mesh, from just under the gap, before any shift.

```
  frequency dependent IMAGINARY DIELECTRIC FUNCTION (independent particle, no local field effects) density-density
     E(ev)      X         Y         Z        XY        YZ        ZX
    4.700000    0.000000    0.000000    0.000000    0.000000    0.000000    0.000000
    4.800000    0.000000    0.000000    0.000000    0.000000    0.000000    0.000000
    4.900000    0.000000    0.000000    0.000000    0.000000    0.000000    0.000000
    5.000000    0.000015    0.000000    0.000021    0.000000    0.000000    0.000011
    5.100000    0.002155    0.000169    0.002973    0.000000    0.000000    0.001450
    5.200000    0.008751    0.001598    0.012346    0.000000    0.000000    0.006153
    5.300000    0.019873    0.004666    0.027838    0.000000    0.000000    0.013074
    5.400000    0.040548    0.011543    0.052242    0.000000    0.000000    0.020386
    5.500000    0.085336    0.021091    0.089939    0.000000    0.000000    0.034125
    5.600000    0.208527    0.050516    0.203289    0.000000    0.000000    0.058137
    5.700000    0.313146    0.148383    0.361970    0.000000    0.000000    0.072254
    5.800000    0.411039    0.219940    0.494064    0.000000    0.000000    0.077365
    5.900000    0.536840    0.345565    0.597081    0.000000    0.000000    0.074184
    6.000000    0.719340    0.490795    0.749520    0.000000    0.000000    0.092317
    6.100000    1.030501    0.674923    0.959443    0.000000    0.000000    0.101884
    6.200000    1.488434    0.986351    1.113087    0.000000    0.000000    0.041277
    6.300000    1.742209    1.357322    1.408874    0.000000    0.000000   -0.013576
    6.400000    2.059581    1.790486    1.824539    0.000000    0.000000   -0.010689
    6.500000    2.596529    2.269743    2.661178    0.000000    0.000000    0.003003
    6.600000    2.818653    3.092853    3.494708    0.000000    0.000000    0.085747
    6.700000    3.231320    3.994441    3.925633    0.000000    0.000000    0.195749
    6.800000    4.374844    5.060530    4.710248    0.000000    0.000000    0.142099
    6.900000    4.875576    5.965969    4.961000    0.000000    0.000000    0.230348
    7.000000    5.397936    7.279872    5.927543    0.000000    0.000000    0.323395
    7.100000    5.965001    7.304679    6.440629    0.000000    0.000000    0.331412
    7.200000    7.105248    8.161857    7.578540    0.000000    0.000000    0.181320
    7.300000    7.348066    7.888166    7.717830    0.000000    0.000000   -0.090438
    7.400000    7.806932    7.462710    7.741212    0.000000    0.000000   -0.134055
    7.500000    7.690390    7.519530    7.300131    0.000000    0.000000   -0.187801
    7.600000    7.433015    7.350111    7.202672    0.000000    0.000000    0.170003
    7.700000    7.323256    7.523658    6.502586    0.000000    0.000000   -0.365447
    7.800000    7.298877    7.310717    5.983424    0.000000    0.000000   -0.597047
    7.900000    6.920972    7.676752    5.988315    0.000000    0.000000   -0.459118
    8.000000    6.638534    6.626948    5.850978    0.000000    0.000000   -0.255905
    8.100000    6.387596    6.665910    5.503484    0.000000    0.000000   -0.125956
    8.200000    5.959374    6.625192    5.272502    0.000000    0.000000   -0.002553
    8.300000    5.743318    6.126089    5.159983    0.000000    0.000000   -0.197215
    8.400000    6.033040    5.784673    5.957157    0.000000    0.000000   -0.277564
    8.500000    5.979866    5.665316    6.508714    0.000000    0.000000   -0.458622
    8.600000    5.626653    5.281505    5.872263    0.000000    0.000000   -0.170351
    8.700000    5.157001    5.085645    5.154678    0.000000    0.000000   -0.412817
    8.800000    4.734242    4.448287    4.695037    0.000000    0.000000   -0.213641
    8.900000    4.274602    4.365194    4.416292    0.000000    0.000000   -0.493720
    9.000000    3.779025    4.158652    4.055326    0.000000    0.000000   -0.078626
    9.100000    3.796990    3.700752    4.102123    0.000000    0.000000   -0.033977
    9.200000    3.160305    3.340976    3.624368    0.000000    0.000000   -0.016208
    9.300000    3.094246    3.096708    3.503940    0.000000    0.000000   -0.141404
    9.400000    3.486983    2.935187    3.614860    0.000000    0.000000   -0.004385
    9.500000    3.231039    2.873411    3.468421    0.000000    0.000000    0.095330
    9.600000    2.798025    2.538621    3.229880    0.000000    0.000000    0.044339
    9.700000    2.665901    2.294880    3.165146    0.000000    0.000000    0.053840
    9.800000    2.561591    2.134800    2.739707    0.000000    0.000000    0.203907
    9.900000    2.803700    2.476849    2.607332    0.000000    0.000000    0.120928
   10.000000    3.200688    2.496083    2.787154    0.000000    0.000000   -0.018969
   10.100000    2.895859    2.490898    2.602530    0.000000    0.000000    0.019970
   10.200000    2.952260    2.700155    2.757268    0.000000    0.000000    0.078674
   10.300000    2.981713    2.718787    2.874031    0.000000    0.000000    0.027638
   10.400000    3.200769    2.661807    3.041267    0.000000    0.000000    0.137637
   10.500000    3.411080    2.913594    3.213014    0.000000    0.000000    0.312936
   10.600000    3.007092    2.859186    3.237053    0.000000    0.000000    0.175331
   10.700000    3.166962    2.785438    3.208733    0.000000    0.000000    0.233180
   10.800000    2.831111    2.540543    2.863314    0.000000    0.000000    0.083935
   10.900000    2.824058    2.711565    2.858124    0.000000    0.000000   -0.086635
   11.000000    2.912733    2.480164    2.749329    0.000000    0.000000   -0.092884
   11.100000    2.774235    2.369676    2.804370    0.000000    0.000000   -0.064934
   11.200000    2.767578    2.390398    2.924799    0.000000    0.000000    0.047700
   11.300000    2.511138    2.481378    2.697017    0.000000    0.000000   -0.076282
   11.400000    2.408951    2.333280    2.613164    0.000000    0.000000   -0.073142
   11.500000    2.512419    2.173074    2.543053    0.000000    0.000000   -0.002612
   11.600000    2.573241    2.187292    2.435904    0.000000    0.000000    0.018308
   11.700000    2.484750    2.000730    2.445563    0.000000    0.000000    0.232258
   11.800000    2.556729    2.326949    2.514097    0.000000    0.000000    0.022260
   11.900000    2.663178    2.247875    2.476538    0.000000    0.000000   -0.230369
   12.000000    2.635422    2.354058    2.308882    0.000000    0.000000   -0.121846
   12.100000    2.448899    2.208196    2.194839    0.000000    0.000000   -0.065610
   12.200000    2.529211    2.184123    2.115502    0.000000    0.000000   -0.122183
   12.300000    2.328827    2.846655    2.180360    0.000000    0.000000   -0.150159
   12.400000    2.206837    2.271757    2.119268    0.000000    0.000000   -0.049154
   12.500000    2.251448    2.247093    2.326495    0.000000    0.000000   -0.223729
   12.600000    2.136584    2.270079    2.525656    0.000000    0.000000   -0.140181
   12.700000    2.148299    2.882747    2.700474    0.000000    0.000000   -0.045587
   12.800000    2.280232    2.754620    2.706284    0.000000    0.000000    0.014121
   12.900000    2.379783    2.642644    2.734840    0.000000    0.000000    0.020260
   13.000000    2.369518    2.604167    2.814496    0.000000    0.000000    0.019743
   13.100000    2.388448    2.515318    2.619233    0.000000    0.000000    0.030130
   13.200000    2.781152    2.755337    2.415317    0.000000    0.000000    0.183212
   13.300000    2.562304    2.803530    2.618882    0.000000    0.000000    0.100416
   13.400000    2.447725    2.642173    2.584245    0.000000    0.000000    0.171143
   13.500000    2.126649    2.493346    2.495380    0.000000    0.000000    0.072366
   13.600000    2.184657    2.405022    2.438312    0.000000    0.000000    0.191113
   13.700000    2.293938    2.324684    2.412160    0.000000    0.000000    0.231429
   13.800000    2.171372    2.119221    2.162915    0.000000    0.000000    0.160939
   13.900000    2.155236    2.048330    2.128028    0.000000    0.000000    0.166091
   14.000000    2.113578    2.017171    2.058524    0.000000    0.000000    0.068621
   14.100000    1.946972    1.989504    1.897591    0.000000    0.000000    0.064985
   14.200000    1.930311    1.767849    1.822943    0.000000    0.000000    0.138201
   14.300000    1.783924    1.792799    1.726456    0.000000    0.000000    0.084311
   14.400000    1.800423    1.678511    1.653592    0.000000    0.000000    0.084044
   14.500000    1.649302    1.630472    1.459476    0.000000    0.000000    0.051471
   14.600000    1.586940    1.559442    1.467454    0.000000    0.000000    0.062146
   14.700000    1.531396    1.516132    1.427666    0.000000    0.000000    0.029463
   14.800000    1.544302    1.333636    1.386248    0.000000    0.000000   -0.044898
   14.900000    1.510131    1.465742    1.346475    0.000000    0.000000   -0.077377
   15.000000    1.283985    1.439145    1.224460    0.000000    0.000000   -0.060956
   15.500000    1.252248    1.225013    1.216273    0.000000    0.000000   -0.012237
   16.000000    1.114219    1.268988    1.119365    0.000000    0.000000    0.014686
   16.500000    1.283893    1.201185    1.080815    0.000000    0.000000    0.055808
   17.000000    1.601849    1.491596    1.695959    0.000000    0.000000    0.256906
   17.500000    1.697386    1.596208    1.688947    0.000000    0.000000    0.092142
   18.000000    1.642585    1.582453    1.748548    0.000000    0.000000   -0.018974
   18.500000    1.321656    1.320927    1.444195    0.000000    0.000000   -0.100299
   19.000000    1.021620    1.142584    1.125287    0.000000    0.000000   -0.027671
   19.500000    0.716193    0.610486    0.700066    0.000000    0.000000   -0.041021
   20.000000    0.719736    0.544910    0.688813    0.000000    0.000000    0.016929
   20.500000    0.574485    0.582889    0.545757    0.000000    0.000000    0.023173
   21.000000    0.593061    0.626502    0.596344    0.000000    0.000000   -0.007386
   21.500000    0.507202    0.680206    0.633381    0.000000    0.000000   -0.008623
   22.000000    0.811551    0.927770    0.907714    0.000000    0.000000   -0.064344
   22.500000    1.133898    1.141121    1.197446    0.000000    0.000000   -0.076836
```

Every transition under 30 eV was moved up by the 0.726 eV that brings the gap to HSE06's, with its dipole kept, and ε₁ was found again. That takes the mean static permittivity from 3.54 to 3.36, with principal values from 3.36 to 3.37.

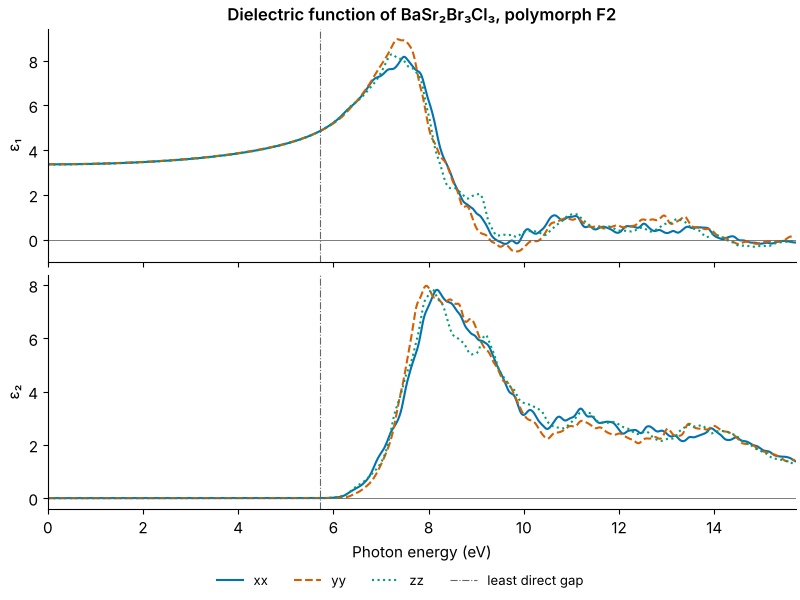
Ordering F2-9 (P21/m). The real (top) and imaginary (bottom) diagonal parts of the dielectric tensor from independent transitions in r²SCAN+rVV10, moved up by 0.73 eV to HSE06's gap, smoothed by 0.05 eV.

The table gives the tensor that results, in the axes above, each value as a mean over 0.02 eV. The complex index is n + ik = √ε, the absorption coefficient is α = 4πk/λ, and the reflectance face on is |(√ε − 1)/(√ε + 1)|². In the table n, k and α are those of the mean of the tensor's diagonal, and R is the mean over its three principal polarisations.

| Energy (eV) | ε₁ xx | ε₁ yy | ε₁ zz | ε₁ xz | ε₂ xx | ε₂ yy | ε₂ zz | ε₂ xz | n | k | α (1/µm) | R (%) |
| --- | --- | --- | --- | --- | --- | --- | --- | --- | --- | --- | --- | --- |
| 0.0 | 3.36 | 3.37 | 3.36 | 0.00 | 0.00 | 0.00 | 0.00 | 0.00 | 1.834 | 0.000 | 0.00 | 8.7 |
| 0.5 | 3.37 | 3.37 | 3.36 | 0.00 | 0.00 | 0.00 | 0.00 | 0.00 | 1.835 | 0.000 | 0.00 | 8.7 |
| 1.0 | 3.39 | 3.39 | 3.38 | 0.00 | 0.00 | 0.00 | 0.00 | 0.00 | 1.840 | 0.000 | 0.00 | 8.8 |
| 1.5 | 3.42 | 3.42 | 3.41 | 0.00 | 0.00 | 0.00 | 0.00 | 0.00 | 1.849 | 0.000 | 0.00 | 8.9 |
| 2.0 | 3.46 | 3.47 | 3.46 | 0.00 | 0.00 | 0.00 | 0.00 | 0.00 | 1.861 | 0.000 | 0.00 | 9.1 |
| 2.5 | 3.53 | 3.53 | 3.52 | 0.00 | 0.00 | 0.00 | 0.00 | 0.00 | 1.878 | 0.000 | 0.00 | 9.3 |
| 3.0 | 3.61 | 3.62 | 3.60 | 0.00 | 0.00 | 0.00 | 0.00 | 0.00 | 1.900 | 0.000 | 0.00 | 9.6 |
| 3.5 | 3.72 | 3.72 | 3.71 | 0.00 | 0.00 | 0.00 | 0.00 | 0.00 | 1.928 | 0.000 | 0.00 | 10.0 |
| 4.0 | 3.85 | 3.86 | 3.85 | 0.00 | 0.00 | 0.00 | 0.00 | 0.00 | 1.963 | 0.000 | 0.00 | 10.6 |
| 4.5 | 4.04 | 4.05 | 4.03 | 0.00 | 0.00 | 0.00 | 0.00 | 0.00 | 2.009 | 0.000 | 0.00 | 11.3 |
| 4.8 | 4.17 | 4.18 | 4.17 | 0.00 | 0.00 | 0.00 | 0.00 | 0.00 | 2.044 | 0.000 | 0.00 | 11.8 |
| 4.9 | 4.23 | 4.24 | 4.22 | 0.00 | 0.00 | 0.00 | 0.00 | 0.00 | 2.056 | 0.000 | 0.00 | 11.9 |
| 5.0 | 4.28 | 4.29 | 4.28 | 0.00 | 0.00 | 0.00 | 0.00 | 0.00 | 2.070 | 0.000 | 0.00 | 12.1 |
| 5.1 | 4.34 | 4.35 | 4.34 | 0.00 | 0.00 | 0.00 | 0.00 | 0.00 | 2.084 | 0.000 | 0.00 | 12.4 |
| 5.2 | 4.41 | 4.42 | 4.40 | 0.00 | 0.00 | 0.00 | 0.00 | 0.00 | 2.100 | 0.000 | 0.00 | 12.6 |
| 5.3 | 4.48 | 4.49 | 4.47 | 0.01 | 0.00 | 0.00 | 0.00 | 0.00 | 2.117 | 0.000 | 0.00 | 12.8 |
| 5.4 | 4.55 | 4.56 | 4.55 | 0.01 | 0.00 | 0.00 | 0.00 | 0.00 | 2.134 | 0.000 | 0.00 | 13.1 |
| 5.5 | 4.64 | 4.64 | 4.63 | 0.01 | 0.00 | 0.00 | 0.00 | 0.00 | 2.154 | 0.000 | 0.00 | 13.4 |
| 5.6 | 4.73 | 4.73 | 4.73 | 0.01 | 0.00 | 0.00 | 0.00 | 0.00 | 2.175 | 0.000 | 0.00 | 13.7 |
| 5.7 | 4.83 | 4.83 | 4.83 | 0.01 | 0.00 | 0.00 | 0.00 | 0.00 | 2.198 | 0.000 | 0.00 | 14.0 |
| 5.8 | 4.95 | 4.94 | 4.95 | 0.02 | 0.00 | 0.00 | 0.00 | 0.00 | 2.223 | 0.000 | 0.01 | 14.4 |
| 5.9 | 5.08 | 5.06 | 5.08 | 0.03 | 0.01 | 0.00 | 0.01 | 0.00 | 2.252 | 0.001 | 0.08 | 14.8 |
| 6.0 | 5.22 | 5.19 | 5.23 | 0.03 | 0.02 | 0.00 | 0.02 | 0.01 | 2.283 | 0.003 | 0.19 | 15.3 |
| 6.1 | 5.39 | 5.35 | 5.39 | 0.04 | 0.03 | 0.01 | 0.05 | 0.02 | 2.319 | 0.006 | 0.40 | 15.8 |
| 6.2 | 5.60 | 5.53 | 5.59 | 0.04 | 0.07 | 0.02 | 0.08 | 0.03 | 2.360 | 0.012 | 0.73 | 16.4 |
| 6.3 | 5.83 | 5.74 | 5.84 | 0.04 | 0.17 | 0.04 | 0.16 | 0.05 | 2.409 | 0.026 | 1.65 | 17.1 |
| 6.4 | 6.00 | 5.99 | 6.04 | 0.03 | 0.29 | 0.12 | 0.32 | 0.07 | 2.451 | 0.050 | 3.25 | 17.7 |
| 6.5 | 6.19 | 6.21 | 6.19 | 0.01 | 0.39 | 0.20 | 0.47 | 0.08 | 2.490 | 0.071 | 4.65 | 18.3 |
| 6.6 | 6.44 | 6.49 | 6.37 | 0.00 | 0.50 | 0.31 | 0.57 | 0.07 | 2.538 | 0.090 | 6.02 | 19.0 |
| 6.7 | 6.72 | 6.77 | 6.61 | 0.00 | 0.67 | 0.45 | 0.71 | 0.09 | 2.591 | 0.118 | 8.01 | 19.7 |
| 6.8 | 7.06 | 7.10 | 6.86 | -0.04 | 0.93 | 0.62 | 0.90 | 0.11 | 2.651 | 0.154 | 10.64 | 20.6 |
| 6.9 | 7.25 | 7.47 | 7.09 | -0.09 | 1.40 | 0.90 | 1.07 | 0.06 | 2.704 | 0.208 | 14.54 | 21.4 |
| 7.0 | 7.30 | 7.80 | 7.47 | -0.07 | 1.70 | 1.26 | 1.33 | 0.00 | 2.755 | 0.259 | 18.37 | 22.2 |
| 7.1 | 7.52 | 8.14 | 7.90 | -0.01 | 1.96 | 1.66 | 1.69 | -0.02 | 2.819 | 0.313 | 22.56 | 23.2 |
| 7.2 | 7.63 | 8.52 | 8.33 | 0.03 | 2.50 | 2.07 | 2.42 | 0.01 | 2.885 | 0.404 | 29.48 | 24.4 |
| 7.3 | 7.68 | 8.94 | 8.17 | 0.07 | 2.70 | 2.79 | 3.34 | 0.09 | 2.918 | 0.505 | 37.35 | 25.2 |
| 7.4 | 7.95 | 8.85 | 8.12 | 0.07 | 3.10 | 3.94 | 3.76 | 0.17 | 2.946 | 0.611 | 45.80 | 26.1 |
| 7.5 | 8.35 | 9.05 | 8.00 | -0.10 | 4.06 | 4.72 | 4.53 | 0.21 | 3.002 | 0.738 | 56.14 | 27.5 |
| 7.6 | 7.97 | 8.73 | 7.61 | 0.02 | 4.64 | 5.61 | 4.91 | 0.16 | 2.971 | 0.850 | 65.50 | 27.9 |
| 7.7 | 7.62 | 8.38 | 7.70 | -0.04 | 5.21 | 6.78 | 5.64 | 0.22 | 2.978 | 0.987 | 76.99 | 29.1 |
| 7.8 | 7.52 | 6.85 | 7.34 | -0.18 | 5.75 | 7.38 | 6.17 | 0.31 | 2.909 | 1.107 | 87.49 | 29.6 |
| 7.9 | 7.03 | 6.24 | 6.53 | -0.47 | 7.03 | 8.11 | 7.68 | 0.30 | 2.887 | 1.317 | 105.48 | 31.5 |
| 8.0 | 6.29 | 5.06 | 5.68 | -0.47 | 7.16 | 8.14 | 7.47 | -0.05 | 2.753 | 1.379 | 111.81 | 31.2 |
| 8.1 | 5.55 | 4.44 | 4.26 | -0.42 | 7.52 | 7.37 | 7.81 | -0.08 | 2.615 | 1.446 | 118.75 | 31.1 |
| 8.2 | 4.36 | 3.91 | 3.61 | -0.13 | 7.89 | 7.54 | 7.35 | -0.30 | 2.502 | 1.517 | 126.08 | 31.3 |
| 8.3 | 3.69 | 3.66 | 2.90 | -0.26 | 7.53 | 7.17 | 7.30 | 0.21 | 2.399 | 1.529 | 128.59 | 31.0 |
| 8.4 | 3.28 | 3.32 | 2.34 | -0.62 | 7.35 | 7.42 | 6.61 | -0.20 | 2.314 | 1.541 | 131.16 | 30.8 |
| 8.5 | 2.73 | 2.56 | 2.26 | -0.32 | 7.35 | 7.48 | 6.11 | -0.61 | 2.229 | 1.566 | 134.92 | 30.7 |
| 8.6 | 2.27 | 2.41 | 2.22 | 0.00 | 7.00 | 7.17 | 6.12 | -0.49 | 2.173 | 1.557 | 135.68 | 30.3 |
| 8.7 | 1.71 | 1.22 | 2.10 | 0.07 | 6.81 | 6.94 | 5.84 | -0.24 | 2.052 | 1.591 | 140.33 | 30.7 |
| 8.8 | 1.66 | 1.62 | 1.74 | 0.14 | 6.29 | 6.43 | 5.57 | -0.21 | 1.999 | 1.525 | 135.99 | 29.3 |
| 8.9 | 1.37 | 1.00 | 1.93 | 0.02 | 6.01 | 6.77 | 5.29 | -0.01 | 1.952 | 1.543 | 139.15 | 29.6 |
| 9.0 | 0.99 | 0.42 | 1.78 | -0.15 | 6.15 | 6.45 | 5.41 | -0.16 | 1.892 | 1.587 | 144.74 | 30.5 |
| 9.1 | 1.11 | 0.26 | 2.07 | -0.18 | 6.04 | 5.93 | 5.90 | -0.21 | 1.900 | 1.568 | 144.62 | 30.4 |
| 9.2 | 0.83 | 0.31 | 1.42 | -0.06 | 5.83 | 5.57 | 6.48 | -0.41 | 1.854 | 1.608 | 149.90 | 31.0 |
| 9.3 | 0.29 | -0.08 | 0.74 | 0.12 | 5.71 | 5.47 | 5.73 | -0.26 | 1.727 | 1.633 | 153.91 | 31.7 |
| 9.4 | 0.07 | -0.04 | 0.19 | 0.00 | 5.23 | 5.01 | 5.43 | -0.38 | 1.628 | 1.605 | 152.89 | 31.3 |
| 9.5 | -0.03 | -0.44 | 0.27 | 0.18 | 4.84 | 4.66 | 4.75 | -0.22 | 1.530 | 1.551 | 149.38 | 30.6 |
| 9.6 | -0.20 | -0.17 | 0.22 | 0.10 | 4.37 | 4.27 | 4.47 | -0.47 | 1.470 | 1.487 | 144.72 | 29.2 |
| 9.7 | -0.12 | -0.44 | 0.15 | 0.44 | 3.84 | 4.25 | 4.09 | -0.15 | 1.401 | 1.449 | 142.46 | 28.8 |
| 9.8 | -0.14 | -0.58 | 0.16 | 0.30 | 3.98 | 3.82 | 4.14 | -0.03 | 1.378 | 1.444 | 143.45 | 29.0 |
| 9.9 | -0.20 | -0.57 | 0.20 | 0.21 | 3.31 | 3.51 | 3.63 | -0.03 | 1.284 | 1.356 | 136.06 | 27.4 |
| 10.0 | 0.33 | -0.34 | 0.31 | 0.18 | 3.06 | 3.16 | 3.58 | -0.12 | 1.298 | 1.258 | 127.49 | 24.5 |
| 10.1 | 0.55 | -0.11 | 0.41 | 0.30 | 3.37 | 2.88 | 3.55 | -0.04 | 1.335 | 1.224 | 125.28 | 23.5 |
| 10.2 | 0.31 | -0.06 | 0.44 | 0.21 | 3.25 | 2.88 | 3.38 | 0.11 | 1.306 | 1.214 | 125.55 | 23.3 |
| 10.3 | 0.27 | -0.11 | 0.25 | 0.18 | 2.86 | 2.67 | 3.32 | 0.03 | 1.243 | 1.186 | 123.82 | 22.9 |
| 10.4 | 0.45 | 0.12 | 0.20 | 0.21 | 2.75 | 2.36 | 3.29 | 0.03 | 1.239 | 1.131 | 119.21 | 21.3 |
| 10.5 | 0.79 | 0.45 | 0.25 | 0.23 | 2.50 | 2.17 | 2.77 | 0.15 | 1.230 | 1.009 | 107.40 | 18.0 |
| 10.6 | 1.07 | 0.79 | 0.43 | 0.07 | 2.78 | 2.48 | 2.74 | 0.14 | 1.330 | 1.002 | 107.68 | 17.4 |
| 10.7 | 1.10 | 0.79 | 0.72 | 0.02 | 3.07 | 2.47 | 2.65 | 0.06 | 1.366 | 0.998 | 108.25 | 17.2 |
| 10.8 | 0.79 | 0.89 | 0.83 | 0.07 | 3.00 | 2.51 | 2.60 | 0.05 | 1.354 | 0.999 | 109.33 | 17.1 |
| 10.9 | 1.02 | 0.98 | 1.07 | 0.10 | 2.87 | 2.62 | 2.65 | 0.08 | 1.400 | 0.969 | 107.06 | 16.4 |
| 11.0 | 0.97 | 0.88 | 1.13 | 0.09 | 3.01 | 2.72 | 2.86 | 0.05 | 1.419 | 1.009 | 112.52 | 17.4 |
| 11.1 | 1.09 | 0.94 | 1.13 | 0.23 | 3.14 | 2.61 | 2.99 | 0.08 | 1.441 | 1.011 | 113.77 | 17.5 |
| 11.2 | 0.75 | 0.80 | 0.92 | 0.07 | 3.52 | 3.00 | 3.34 | 0.36 | 1.451 | 1.132 | 128.46 | 20.3 |
| 11.3 | 0.51 | 0.69 | 0.81 | -0.06 | 3.10 | 2.88 | 3.24 | 0.20 | 1.380 | 1.113 | 127.44 | 20.0 |
| 11.4 | 0.65 | 0.60 | 0.62 | -0.05 | 3.09 | 2.76 | 3.20 | 0.20 | 1.361 | 1.108 | 128.02 | 19.9 |
| 11.5 | 0.38 | 0.57 | 0.42 | -0.25 | 2.91 | 2.58 | 2.95 | 0.17 | 1.286 | 1.094 | 127.51 | 19.9 |
| 11.6 | 0.56 | 0.60 | 0.58 | -0.21 | 2.81 | 2.77 | 2.88 | -0.05 | 1.315 | 1.072 | 125.99 | 19.2 |
| 11.7 | 0.59 | 0.49 | 0.53 | -0.06 | 2.85 | 2.54 | 2.85 | -0.12 | 1.291 | 1.063 | 126.05 | 19.0 |
| 11.8 | 0.46 | 0.53 | 0.58 | -0.04 | 2.88 | 2.43 | 2.90 | -0.05 | 1.286 | 1.064 | 127.25 | 19.1 |
| 11.9 | 0.31 | 0.61 | 0.50 | 0.01 | 2.86 | 2.34 | 2.87 | 0.02 | 1.265 | 1.063 | 128.18 | 19.1 |
| 12.0 | 0.29 | 0.66 | 0.39 | -0.02 | 2.62 | 2.47 | 2.77 | -0.07 | 1.247 | 1.052 | 127.93 | 19.0 |
| 12.1 | 0.56 | 0.55 | 0.38 | -0.02 | 2.35 | 2.30 | 2.66 | -0.02 | 1.222 | 0.998 | 122.34 | 17.6 |
| 12.2 | 0.56 | 0.53 | 0.32 | 0.08 | 2.56 | 2.21 | 2.61 | -0.04 | 1.219 | 1.008 | 124.65 | 17.9 |
| 12.3 | 0.61 | 0.61 | 0.36 | 0.02 | 2.52 | 2.20 | 2.47 | 0.04 | 1.220 | 0.982 | 122.37 | 17.2 |
| 12.4 | 0.45 | 0.73 | 0.51 | 0.08 | 2.47 | 1.99 | 2.35 | 0.11 | 1.205 | 0.941 | 118.29 | 16.1 |
| 12.5 | 0.82 | 0.96 | 0.56 | -0.20 | 2.39 | 2.19 | 2.46 | 0.08 | 1.275 | 0.921 | 116.70 | 15.5 |
| 12.6 | 0.54 | 0.84 | 0.37 | -0.22 | 2.66 | 2.21 | 2.53 | -0.12 | 1.248 | 0.988 | 126.14 | 17.4 |
| 12.7 | 0.42 | 0.98 | 0.41 | 0.04 | 2.65 | 2.22 | 2.28 | -0.17 | 1.237 | 0.963 | 123.95 | 16.7 |
| 12.8 | 0.41 | 0.80 | 0.49 | -0.01 | 2.43 | 2.26 | 2.19 | -0.04 | 1.210 | 0.948 | 123.05 | 16.4 |
| 12.9 | 0.37 | 1.01 | 0.61 | -0.07 | 2.62 | 2.21 | 2.17 | -0.10 | 1.243 | 0.938 | 122.70 | 16.0 |
| 13.0 | 0.24 | 1.07 | 0.72 | 0.06 | 2.46 | 2.75 | 2.22 | -0.19 | 1.274 | 0.973 | 128.17 | 17.0 |
| 13.1 | 0.33 | 0.62 | 0.66 | 0.02 | 2.27 | 2.42 | 2.23 | -0.03 | 1.205 | 0.958 | 127.13 | 16.7 |
| 13.2 | 0.23 | 0.73 | 0.89 | 0.08 | 2.47 | 2.29 | 2.33 | -0.33 | 1.237 | 0.956 | 127.85 | 16.4 |
| 13.3 | 0.37 | 0.84 | 0.80 | 0.16 | 2.16 | 2.34 | 2.62 | -0.17 | 1.252 | 0.947 | 127.62 | 16.2 |
| 13.4 | 0.57 | 1.17 | 0.77 | 0.27 | 2.13 | 2.77 | 2.71 | -0.12 | 1.325 | 0.958 | 130.07 | 16.3 |
| 13.5 | 0.46 | 0.64 | 0.50 | 0.27 | 2.34 | 2.80 | 2.78 | -0.02 | 1.270 | 1.039 | 142.13 | 18.5 |
| 13.6 | 0.59 | 0.57 | 0.49 | 0.15 | 2.25 | 2.56 | 2.68 | 0.09 | 1.246 | 1.002 | 138.12 | 17.6 |
| 13.7 | 0.54 | 0.51 | 0.43 | 0.15 | 2.35 | 2.62 | 2.73 | 0.06 | 1.247 | 1.029 | 142.94 | 18.3 |
| 13.8 | 0.48 | 0.39 | 0.08 | 0.16 | 2.41 | 2.65 | 2.70 | 0.06 | 1.209 | 1.070 | 149.68 | 19.8 |
| 13.9 | 0.54 | 0.57 | 0.19 | 0.25 | 2.68 | 2.61 | 2.35 | 0.07 | 1.229 | 1.036 | 145.98 | 18.9 |
| 14.0 | 0.18 | 0.34 | 0.33 | 0.10 | 2.53 | 2.75 | 2.52 | 0.12 | 1.205 | 1.079 | 153.12 | 20.1 |
| 14.1 | 0.10 | 0.17 | 0.23 | 0.14 | 2.35 | 2.53 | 2.43 | 0.11 | 1.142 | 1.067 | 152.47 | 20.3 |
| 14.2 | -0.04 | 0.11 | 0.06 | 0.06 | 2.17 | 2.39 | 2.41 | 0.09 | 1.088 | 1.068 | 153.68 | 20.9 |
| 14.3 | 0.11 | -0.04 | -0.08 | 0.16 | 2.16 | 2.43 | 2.43 | 0.12 | 1.081 | 1.082 | 156.89 | 21.4 |
| 14.4 | 0.20 | -0.12 | -0.10 | 0.04 | 2.20 | 2.36 | 2.37 | 0.25 | 1.073 | 1.077 | 157.18 | 21.3 |
| 14.5 | -0.08 | -0.28 | -0.34 | -0.01 | 2.29 | 2.29 | 2.34 | 0.15 | 1.021 | 1.130 | 166.02 | 23.8 |
| 14.6 | -0.02 | -0.11 | -0.26 | -0.04 | 2.14 | 2.05 | 2.14 | 0.16 | 0.996 | 1.058 | 156.58 | 21.9 |
| 14.7 | -0.10 | -0.09 | -0.26 | -0.06 | 2.12 | 2.03 | 2.05 | 0.07 | 0.980 | 1.054 | 157.06 | 22.1 |
| 14.8 | -0.16 | -0.16 | -0.36 | -0.03 | 1.98 | 1.99 | 1.94 | 0.09 | 0.937 | 1.050 | 157.48 | 22.8 |
| 14.9 | -0.18 | -0.25 | -0.29 | -0.01 | 2.02 | 1.87 | 1.83 | 0.13 | 0.917 | 1.039 | 156.95 | 22.9 |
| 15.0 | -0.19 | -0.10 | -0.30 | -0.09 | 1.84 | 1.78 | 1.76 | 0.10 | 0.896 | 1.001 | 152.22 | 22.0 |
| 15.1 | -0.10 | -0.10 | -0.29 | -0.06 | 1.76 | 1.72 | 1.69 | 0.06 | 0.886 | 0.974 | 149.12 | 21.4 |
| 15.2 | -0.21 | -0.09 | -0.27 | -0.08 | 1.71 | 1.66 | 1.51 | 0.06 | 0.851 | 0.956 | 147.27 | 21.6 |
| 15.3 | -0.10 | -0.12 | -0.16 | -0.08 | 1.59 | 1.64 | 1.52 | 0.05 | 0.855 | 0.926 | 143.59 | 20.4 |
| 15.4 | -0.08 | -0.08 | -0.12 | -0.13 | 1.55 | 1.56 | 1.45 | 0.05 | 0.845 | 0.898 | 140.23 | 19.7 |
| 15.5 | -0.07 | -0.01 | -0.11 | -0.11 | 1.57 | 1.36 | 1.41 | -0.03 | 0.832 | 0.870 | 136.65 | 19.1 |
| 15.6 | -0.09 | 0.15 | -0.07 | -0.08 | 1.52 | 1.41 | 1.37 | -0.06 | 0.846 | 0.847 | 133.92 | 18.1 |
| 15.7 | -0.13 | 0.16 | -0.01 | -0.01 | 1.34 | 1.44 | 1.23 | -0.07 | 0.819 | 0.816 | 129.79 | 17.7 |
| 16.0 | 0.17 | 0.14 | 0.16 | 0.04 | 1.35 | 1.43 | 1.30 | 0.05 | 0.873 | 0.780 | 126.49 | 15.2 |
| 16.5 | 0.25 | 0.40 | 0.29 | 0.07 | 1.07 | 1.49 | 1.15 | -0.06 | 0.892 | 0.692 | 115.76 | 12.2 |
| 17.0 | 0.65 | 0.43 | 0.47 | 0.04 | 1.15 | 1.27 | 1.06 | -0.01 | 0.946 | 0.614 | 105.77 | 9.2 |
| 17.5 | 0.68 | 0.67 | 0.81 | 0.13 | 1.46 | 1.22 | 1.37 | 0.04 | 1.061 | 0.638 | 113.11 | 8.9 |
| 18.0 | 0.50 | 0.53 | 0.54 | -0.07 | 1.70 | 1.99 | 1.68 | 0.18 | 1.092 | 0.818 | 149.31 | 13.4 |
| 18.5 | 0.11 | 0.16 | 0.38 | -0.15 | 1.73 | 1.74 | 1.72 | 0.00 | 0.989 | 0.874 | 163.81 | 16.3 |
| 19.0 | -0.04 | -0.14 | -0.03 | -0.09 | 1.30 | 1.54 | 1.52 | -0.13 | 0.833 | 0.874 | 168.28 | 19.3 |
| 19.5 | -0.20 | -0.31 | -0.31 | -0.06 | 1.31 | 1.35 | 1.44 | -0.03 | 0.749 | 0.913 | 180.46 | 23.0 |
| 20.0 | -0.18 | -0.34 | -0.32 | -0.04 | 1.03 | 0.84 | 1.02 | -0.03 | 0.601 | 0.800 | 162.23 | 25.2 |
| 20.5 | 0.00 | 0.09 | -0.06 | -0.01 | 0.68 | 0.59 | 0.71 | -0.08 | 0.578 | 0.570 | 118.47 | 17.9 |
| 21.0 | 0.17 | 0.27 | 0.21 | 0.00 | 0.66 | 0.59 | 0.57 | -0.01 | 0.658 | 0.461 | 98.14 | 11.1 |
| 21.5 | 0.32 | 0.45 | 0.44 | -0.04 | 0.56 | 0.58 | 0.62 | -0.01 | 0.746 | 0.393 | 85.61 | 7.0 |
| 22.0 | 0.47 | 0.58 | 0.54 | -0.05 | 0.49 | 0.74 | 0.61 | 0.02 | 0.820 | 0.375 | 83.56 | 5.1 |
| 22.5 | 0.83 | 0.82 | 0.73 | -0.02 | 0.69 | 0.73 | 0.78 | -0.10 | 0.967 | 0.380 | 86.65 | 3.6 |
| 23.0 | 0.98 | 0.80 | 0.93 | 0.01 | 0.94 | 1.18 | 1.05 | -0.13 | 1.072 | 0.492 | 114.61 | 5.5 |

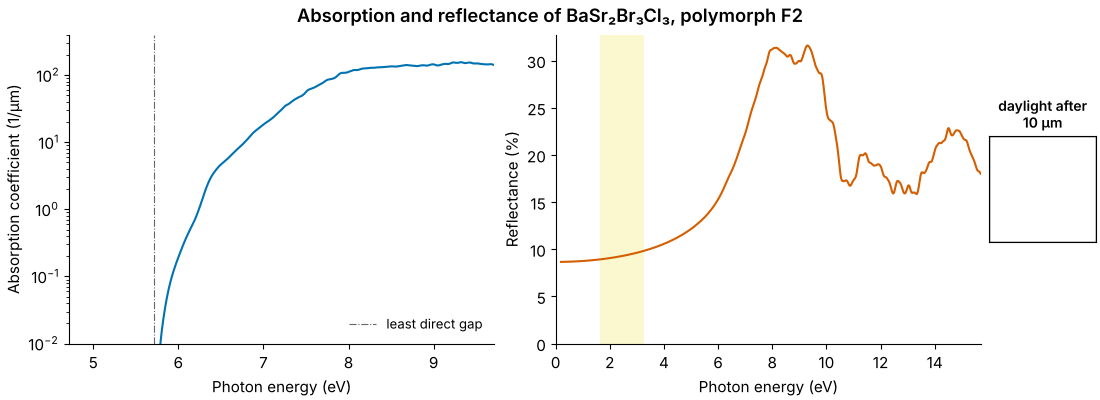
Ordering F2-9 (P21/m). The absorption coefficient of the mean permittivity (left), and the reflectance face on as a mean over polarisations, smoothed by 0.05 eV (middle), moved up by 0.73 eV to HSE06's gap. Yellow marks the visible range. The square is the colour of daylight after 10 µm of the crystal, with no loss to reflection.

Daylight that has passed 10 µm of the crystal has the CIELAB coordinates L* 100, a* 0, b* 0, which is colourless. With no shift it has L* 100, a* 0, b* 0, which is colourless. Daylight and the eye are the CIE's standards, D65 and the observer of 1931.

These are the most prominent peaks of the mean ε₂ between bands below 16 eV, after smoothing by 0.1 eV. The shares are those of the transitions within 0.25 eV of each, by the shells on which they start and end.

| Energy (eV) | ε₂ | Largest shares |
| --- | --- | --- |
| 8.10 | 7.61 | Br p → Sr d 36%, Br p → Ba d 15% and Cl p → Sr d 14% |

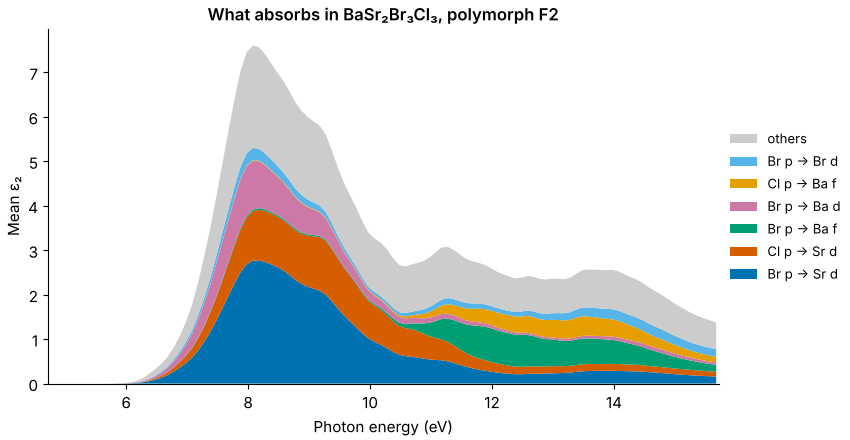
Ordering F2-9 (P21/m). The mean ε₂, moved up by 0.73 eV to HSE06's gap, smoothed by 0.1 eV and split by the shells on which its transitions start and end. The shares are those at the coarser mesh's points, by the states' weights in the atoms' spheres.

#### Energy loss and films

A fast electron loses energy in proportion to −Im(1/ε), which peaks at a plasmon, where ε₁ passes through zero. A peak at which ε₁ stays far from zero comes from transitions between bands, and the main plasmon can lie above the range shown. Local fields, which are left out, move such peaks, and transitions above 30 eV count here only by their static part.

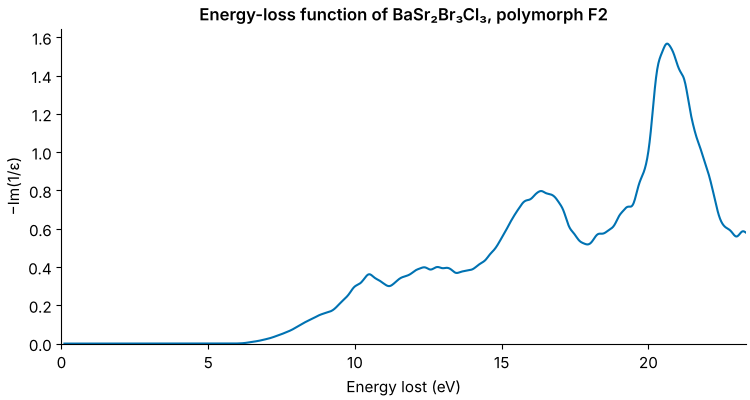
Ordering F2-9 (P21/m). The loss function of the mean permittivity, as fast electrons would see it at small angles, moved up by 0.73 eV to HSE06's gap, smoothed by 0.1 eV.

| Peak (eV) | −Im(1/ε) | ε₁ there | ε₂ there |
| --- | --- | --- | --- |
| 16.34 | 0.80 | 0.21 | 1.21 |
| 20.64 | 1.57 | 0.08 | 0.60 |

A free-standing film of thickness d passes the share |(1 − r²) e^(iδ) / (1 − r² e^(2iδ))|² of the light, with r = (√ε − 1)/(√ε + 1) and δ = 2π √ε d/λ. The table gives it in %, for the mean permittivity.

| Wavelength (nm) | 50 nm | 200 nm | 1000 nm |
| --- | --- | --- | --- |
| 193 | 52.2 | 37.7 | 1.8 |
| 248 | 86.6 | 67.5 | 70.2 |
| 355 | 67.3 | 88.4 | 91.6 |
| 405 | 68.0 | 93.9 | 70.1 |
| 486 | 71.5 | 69.2 | 80.3 |
| 589 | 76.3 | 80.5 | 75.3 |
| 656 | 79.2 | 93.3 | 75.3 |
| 1064 | 89.8 | 77.8 | 70.6 |
| 1550 | 94.7 | 70.6 | 73.8 |
| 2500 | 97.9 | 79.1 | 70.8 |

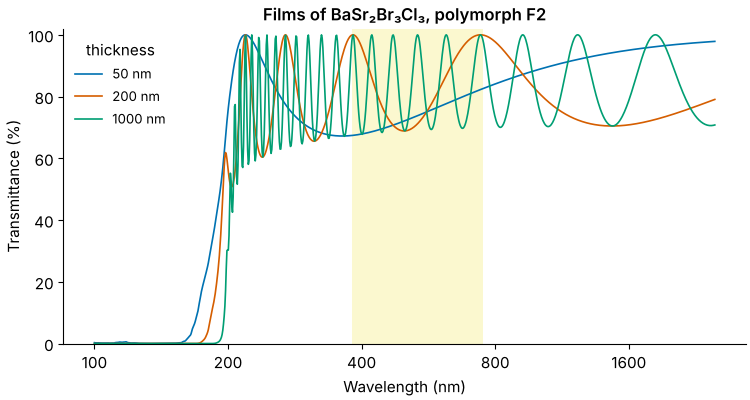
Ordering F2-9 (P21/m). The transmittance of free-standing films of fine grains, with their interference fringes, moved up by 0.73 eV to HSE06's gap. Yellow marks the visible range.

#### Refractive index

Under the gap the principal indices are the roots of the tensor's eigenvalues, and the birefringence is the greatest less the least. The lattice's part, which lowers the index in the infrared, is left out.

| Wavelength (nm) | Least | Middle | Greatest | Mean | Birefringence |
| --- | --- | --- | --- | --- | --- |
| 248 | 2.068 | 2.070 | 2.072 | 2.070 | 0.004 |
| 355 | 1.926 | 1.927 | 1.929 | 1.927 | 0.004 |
| 405 | 1.901 | 1.903 | 1.905 | 1.903 | 0.004 |
| 486 | 1.878 | 1.880 | 1.882 | 1.880 | 0.004 |
| 589 | 1.863 | 1.865 | 1.866 | 1.864 | 0.003 |
| 656 | 1.857 | 1.858 | 1.860 | 1.858 | 0.003 |
| 1064 | 1.841 | 1.843 | 1.844 | 1.843 | 0.003 |
| 1550 | 1.836 | 1.838 | 1.840 | 1.838 | 0.003 |
| 2500 | 1.834 | 1.836 | 1.837 | 1.835 | 0.003 |
| 5000 | 1.832 | 1.834 | 1.836 | 1.834 | 0.003 |

The Abbe number is (n₅₈₉ − 1)/(n₄₈₆ − n₆₅₆) = 0.8645/0.02178 = 40. Infrared phonons and excitons, which are missing, would both lower it.

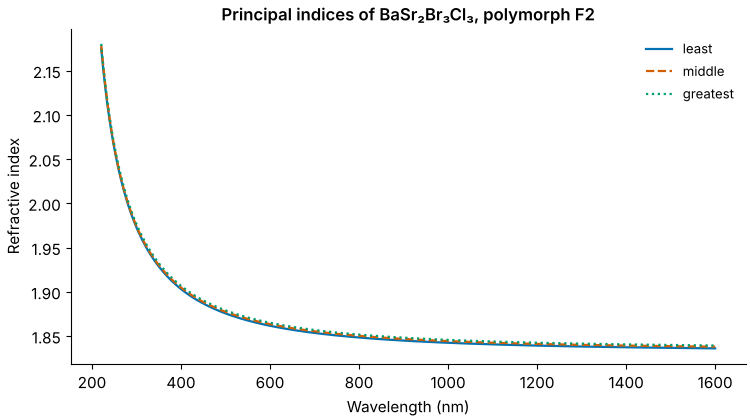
Ordering F2-9 (P21/m). The three principal refractive indices where the crystal doesn't absorb by direct transitions, moved up by 0.73 eV to HSE06's gap. The lattice's part is left out.

Up to 4.29 eV the mean permittivity fits Sellmeier's form n² = 1.6108 + 1.7520 λ²/(λ² − 0.02107), with λ in µm, and misses by 1.4e-04 as a root mean square. From it come the group index, n − λ dn/dλ, and the dispersion of the group velocity, λ³/(2πc²) d²n/dλ². The lattice's part, which turns the dispersion negative in the infrared, is left out.

| Wavelength (nm) | Index | Group index | Dispersion (fs²/mm) |
| --- | --- | --- | --- |
| 355 | 1.927 | 2.147 | 508 |
| 405 | 1.903 | 2.059 | 392 |
| 486 | 1.880 | 1.980 | 288 |
| 589 | 1.864 | 1.929 | 218 |
| 656 | 1.858 | 1.909 | 188 |
| 1064 | 1.843 | 1.861 | 106 |
| 1550 | 1.838 | 1.847 | 71 |
| 2500 | 1.835 | 1.839 | 43 |

#### Excitons

The band structure's run gave the edges' curvatures along x, y and z, as inverse masses in units of the free electron's: 1.617, 0.504, 0.126 for holes and 1.596, 1.722, 1.291 for electrons. Their means are 0.749 and 1.536, so the reduced mass is μ = 1/(0.749 + 1.536) = 0.438. With the electronic permittivity ε = 3.36, the hydrogen model binds an exciton by 13.606 eV × μ/ε² = 526 meV, at a radius of 0.529 Å × ε/μ = 4.1 Å. That radius is under 8 Å, the least at which the model is trusted here, so the number only says that the exciton is tightly bound.

#### Error bars

Each value was found again from the coarser mesh's spectrum, and with the gap raised by its own error bar. Its error bar is the root of the sum of the two changes' squares. That covers the sampling of the Brillouin zone alone. The last column has each value with r²SCAN+rVV10's own gap, and so shows how much it hangs on the functional. Neither covers excitons, local fields or the lattice's motion.

|  | Finer mesh | Coarser mesh | Gap raised by its error bar | ± | With no shift |
| --- | --- | --- | --- | --- | --- |
| Mean electronic permittivity after the shift | 3.363 | 3.370 | 3.363 | 0.007 | 3.543 |
| Least principal permittivity | 3.356 | 3.367 | 3.356 | 0.010 | 3.536 |
| Greatest principal permittivity | 3.368 | 3.371 | 3.368 | 0.003 | 3.549 |
| Mean index at 589 nm | 1.8645 | 1.8664 | 1.8645 | 0.0019 | 1.9213 |
| Birefringence at 589 nm without local fields | 0.0034 | 0.0013 | 0.0034 | 0.0022 | 0.0037 |
| Abbe number | 39.7 | 39.8 | 39.7 | 0.1 | 32.7 |
| Energy at which absorption first reaches 1 per µm (eV) | 6.242 | 6.285 | 6.242 | 0.043 | 5.532 |
| Absorption 0.5 eV above the least direct gap (1/µm) | 0.81 | 0.66 | 0.81 | 0.15 | 0.71 |
| Absorption 1 eV above the least direct gap (1/µm) | 8.32 | 10.08 | 8.32 | 1.77 | 7.38 |
| Reflectance at 589 nm (%) | 9.11 | 9.14 | 9.11 | 0.03 | 9.95 |

The error bar of HSE06's gaps is the 0.0004 eV between its two meshes, and covers the mesh alone.

### Ordering F2-1 (P21/m)

#### Set-up

The cell has 18 atoms, and these vectors in Å, which fix the axes x, y and z and all fractional coordinates: a₁ = (0.0000, -4.5776, 0.0000); a₂ = (-8.0166, 0.0000, 0.0004); a₃ = (0.0924, 0.0000, -13.8782). The ground state is that of r²SCAN+rVV10 in VASP, at 600 eV on a 5×3×2 mesh, with 144 valence electrons.

```
       N       E                     dE             d eps       ncg     rms          rms(c)
DAV:   1    -0.295065123976E+03   -0.29507E+03   -0.56590E+00  2490   0.974E+00    0.197E+01
DAV:   2    -0.295026905110E+03    0.38219E-01   -0.51759E-01  3420   0.466E+00    0.101E+01
DAV:   3    -0.294981052951E+03    0.45852E-01   -0.36891E-01  2835   0.196E+00    0.942E-01
DAV:   4    -0.294981452668E+03   -0.39972E-03   -0.52741E-02  3165   0.107E+00    0.861E-01
DAV:   5    -0.294981382121E+03    0.70547E-04   -0.41510E-03  3090   0.251E-01    0.525E-01
DAV:   6    -0.294980930798E+03    0.45132E-03   -0.26962E-03  3075   0.179E-01    0.106E-01
DAV:   7    -0.294980912926E+03    0.17872E-04   -0.17592E-04  3240   0.558E-02    0.684E-02
DAV:   8    -0.294980902907E+03    0.10019E-04   -0.79263E-05  2955   0.290E-02    0.759E-02
DAV:   9    -0.294980899192E+03    0.37153E-05   -0.31867E-05  2685   0.181E-02
   1 F= -.29498090E+03 E0= -.29498090E+03  d E =-.336022E-25
```

Its density was then held while many empty bands were found on other meshes. ε₂ is the sum of the squared dipoles of all the vertical transitions at each energy, integrated by tetrahedra, and ε₁ follows from it by the Kramers–Kronig relation. This treats electrons and holes as independent, so it has no excitons, no local fields and no transitions that need a phonon. These are the optical run's main settings.

```
ENCUT = 600
NBANDS = 224
ISMEAR = -5
SIGMA = 0.03
METAGGA = R2SCAN
LUSE_VDW = True
BPARAM = 11.95
CPARAM = 0.0093
ICHARG = 11
LOPTICS = True
OMEGAMAX = 120
NEDOS = 12001
CSHIFT = 1e-06
```

#### Convergence

On the 4×3×1 mesh VASP's real part begins with the static tensor:

```
  frequency dependent      REAL DIELECTRIC FUNCTION (independent particle, no local field effects) density-density
     E(ev)        X           Y           Z          XY          YZ          ZX
    0.000000    3.566893    3.549829    3.559160    0.000000    0.000000    0.000199
```

On the 6×4×2 mesh VASP's real part begins with the static tensor:

```
  frequency dependent      REAL DIELECTRIC FUNCTION (independent particle, no local field effects) density-density
     E(ev)        X           Y           Z          XY          YZ          ZX
    0.000000    3.554527    3.539227    3.547131    0.000000    0.000000    0.001335
```

| Mesh | Distinct points | Bands | Complete to (eV) | Least direct gap (eV) | ε₁(0) along x | Along y | Along z | Mean |
| --- | --- | --- | --- | --- | --- | --- | --- | --- |
| 4×3×1 | 6 | 230 | 23.01 | 4.823 | 3.567 | 3.550 | 3.559 | 3.559 |
| 6×4×2 | 24 | 225 | 22.46 | 4.823 | 3.554 | 3.539 | 3.547 | 3.547 |

A run is complete up to its top band's lowest level, measured from the valence top. VASP rounds the number of bands up to suit its processors, so two meshes can have unlike numbers. The finer mesh is the one used from here on. As a check, the static limit was also summed directly from the dipoles at the mesh's points, as ε = 1 + (8π e²/V) Σ w r²/ΔE, where r² is the squared dipole as a mean over x, y and z, with e² = 14.400 eV Å, V = 509.28 Å³ and w each point's weight with its spins. That gives 3.549, against 3.547 from VASP. Up to 20 eV, where both runs are complete, this sum is 3.384 on the coarser mesh and 3.382 on the finer. The table shows how this sum and the oscillator strengths build up with the transitions' energy.

| Up to (eV) | ε₁(0) so far | Electrons' worth of strength |
| --- | --- | --- |
| 5 | 1.000 | 0.00 |
| 6 | 1.030 | 0.36 |
| 7 | 1.305 | 4.90 |
| 8 | 1.901 | 17.27 |
| 9 | 2.314 | 28.20 |
| 10 | 2.522 | 35.10 |
| 11 | 2.699 | 42.30 |
| 12 | 2.833 | 48.80 |
| 14 | 3.067 | 63.39 |
| 16 | 3.199 | 74.17 |
| 18 | 3.311 | 86.22 |
| 20 | 3.382 | 95.57 |
| 22 | 3.420 | 101.87 |
| 24 | 3.499 | 117.42 |
| 26 | 3.525 | 123.30 |
| 28 | 3.534 | 125.71 |
| 30 | 3.540 | 127.57 |
| all | 3.549 | 131.10 |

A complete set of bands would give about the cell's 144 electrons, so 13 are missing, all in transitions above 22.46 eV. One electron's strength at the energy ΔE adds (4π e² ħ²/mV)/ΔE² = 2.71 eV²/ΔE² to the static permittivity. So the permittivity here is too low, by at most 13 × 2.71/22.46² = 0.07, and by less as far as those transitions lie higher.

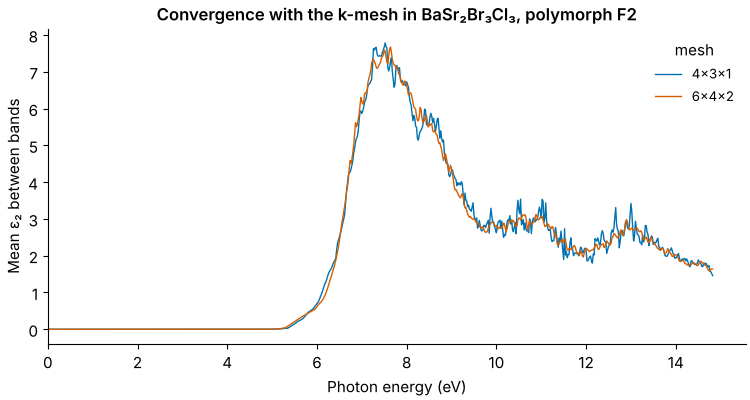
Ordering F2-1 (P21/m). The mean ε₂ of transitions between bands on each k-mesh, as calculated, with no shift and no further smoothing.

#### The gap

The band edges were sought on the finer mesh and in a further run at the held density, at Γ and at the band edges' own points. These are VASP's levels in eV round the gap, where the edges and the least direct gap lie.

```
 k-point     1 :       0.0000    0.0000    0.0000
  band No.  band energies     occupation
     71       1.4591      2.00000
     72       1.4817      2.00000
     73       6.3044      0.00000
     74       6.8195      0.00000
```

So r²SCAN+rVV10 has the valence top at Γ and the conduction bottom at Γ, and its gap is 6.3044 − 1.4817 = 4.823 eV. The least direct gap is 4.823 eV, at Γ.

A semilocal functional tends to make gaps too narrow, so the levels were calculated again in the hybrid HSE06. A gap needs fewer k-points than a spectrum does. It was run at 500 eV on a 3×2×1 mesh, with the band edges' own points added at no weight where the mesh lacks them. r²SCAN was run first with the same settings and no rVV10, to give the starting orbitals and a gap to compare with.

```
 k-point     1 :       0.0000    0.0000    0.0000
  band No.  band energies     occupation
     71       1.4691      2.00000
     72       1.4916      2.00000
     73       6.3703      0.00000
     74       6.8882      0.00000
```

Its gap is 6.3703 − 1.4916 = 4.879 eV, and its least direct gap among these few points 4.879 eV. The hybrid then took these settings and cycles.

```
ENCUT = 500
NBANDS = 105
GGA = PE
LHFCALC = True
HFSCREEN = 0.20787
PRECFOCK = Fast
```

```
       N       E                     dE             d eps       ncg     rms          rms(c)
DAV:   1    -0.109606172766E+03   -0.10961E+03   -0.27054E+00  1020   0.694E+00    0.472E+00
DAV:   2    -0.109629748019E+03   -0.23575E-01   -0.15653E-01  1155   0.195E+00    0.761E+00
DAV:   3    -0.109629826999E+03   -0.78980E-04   -0.56171E-03  1410   0.255E-01    0.668E+00
DAV:   4    -0.109629572412E+03    0.25459E-03   -0.20043E-03  1155   0.142E-01    0.528E+00
DAV:   5    -0.109629688504E+03   -0.11609E-03   -0.63389E-04   870   0.103E-01    0.398E+00
DAV:   6    -0.109629831068E+03   -0.14256E-03   -0.25348E-04   720   0.122E-01    0.299E+00
DAV:   7    -0.109629942243E+03   -0.11117E-03   -0.22723E-04   780   0.120E-01
   1 F= -.10962994E+03 E0= -.10962994E+03  d E =-.153667E-22
```

These are its levels at every point that was run.

```
 k-point     1 :       0.0000    0.0000    0.0000
  band No.  band energies     occupation
     71       0.9732      2.00000
     72       0.9979      2.00000
     73       6.5519      0.00000
     74       6.9731      0.00000
 k-point     2 :       0.3333    0.0000    0.0000
  band No.  band energies     occupation
     71       0.7622      2.00000
     72       0.8068      2.00000
     73       7.7615      0.00000
     74       8.0116      0.00000
 k-point     3 :       0.0000    0.5000    0.0000
  band No.  band energies     occupation
     71       0.8134      2.00000
     72       0.8761      2.00000
     73       7.1568      0.00000
     74       7.1753      0.00000
 k-point     4 :       0.3333    0.5000    0.0000
  band No.  band energies     occupation
     71       0.7718      2.00000
     72       0.8565      2.00000
     73       8.0330      0.00000
     74       8.1342      0.00000
```

The valence top lies at Γ and the conduction bottom at Γ, so the gap is 6.5519 − 0.9979 = 5.554 eV. Among these points the least direct gap is 5.554 eV, at Γ. At the same settings the hybrid thus changes the gap by +0.675 eV. Those settings, with no rVV10, a lower cutoff and fewer points, take the gap from r²SCAN+rVV10's 4.823 to 4.879 eV, which no error bar here covers. Against the gap of the spectrum's own bands, HSE06's lies 5.5540 − 4.8227 = 0.7313 eV higher. Moving all their empty levels up by that puts their least direct gap at 4.823 + 0.731 = 5.55 eV.

For an error bar both were run again on a 2×2×1 mesh. First r²SCAN, then HSE06:

```
 k-point     1 :       0.0000    0.0000    0.0000
  band No.  band energies     occupation
     71       1.4724      2.00000
     72       1.4947      2.00000
     73       6.3721      0.00000
     74       6.8911      0.00000
```

```
 k-point     1 :       0.0000    0.0000    0.0000
  band No.  band energies     occupation
     71       0.9757      2.00000
     72       1.0002      2.00000
     73       6.5558      0.00000
     74       6.9749      0.00000
```

Here the gaps are 6.3721 − 1.4947 = 4.877 eV and 6.5558 − 1.0002 = 5.556 eV, so the hybrid's change is +0.678 eV. HSE06's gaps on the two meshes differ by |5.5540 − 5.5556| = 0.0016 eV.

Heavy atoms' orbitals make up part of the band edges, so r²SCAN was also run with spinors and spin–orbit coupling, self-consistently on a 3×2×1 mesh with the band edges' own points added. Without the coupling it gave edges that are already printed above. These are the edges with it, where each level holds one electron.

```
 k-point     1 :       0.0000    0.0000    0.0000
  band No.  band energies     occupation
    141       1.5395      1.00000
    142       1.5395      1.00000
    143       1.6110      1.00000
    144       1.6110      1.00000
    145       6.3694      0.00000
    146       6.3694      0.00000
    147       6.8866      0.00000
    148       6.8866      0.00000
```

The gap goes from 6.3703 − 1.4916 = 4.879 eV to 6.3694 − 1.6110 = 4.758 eV, a change of -0.120 eV. Added to HSE06's gap, that gives 5.43 eV. The spectrum below leaves the coupling out.

#### Which transitions are allowed

A transition's oscillator strength along an axis is f = ΔE |r|² / (ħ²/2m), with r the dipole between its two states, read from VASP's file WAVEDER. It is added up over degenerate levels, for one spin. ħ²/2m is 3.810 eV Å². Here and below, physical constants are CODATA's. V1 is the highest filled band and C1 the lowest empty one. Here a transition counts as allowed if f reaches 0.05 along some axis, as forbidden if it stays under 0.001, and as weak in between. These are the lowest at the points of the further run, among those from at most the 11 highest filled bands to at most the 7 lowest empty ones, with r²SCAN+rVV10's own energies.

At Γ:

| ΔE (eV) | From | To | r² along x, y, z (Å²) | f along x | f along y | f along z | Kind |
| --- | --- | --- | --- | --- | --- | --- | --- |
| 4.823 | V1 (Br p 70% and Cl p 27%) | C1 (Sr d 42%, Ba d 35% and Br d 10%) | 0.0000, 0.0000, 0.0000 | 0.0000 | 0.0000 | 0.0000 | forbidden |
| 4.845 | V2 (Br p 71% and Cl p 26%) | C1 (Sr d 42%, Ba d 35% and Br d 10%) | 0.0000, 0.0000, 0.0000 | 0.0000 | 0.0000 | 0.0000 | forbidden |
| 4.970 | V3 (Br p 73% and Cl p 25%) | C1 (Sr d 42%, Ba d 35% and Br d 10%) | 0.0000, 0.0000, 0.0000 | 0.0000 | 0.0000 | 0.0000 | forbidden |
| 5.102 | V4 (Br p 72% and Cl p 25%) | C1 (Sr d 42%, Ba d 35% and Br d 10%) | 0.0000, 0.0000, 0.0000 | 0.0000 | 0.0000 | 0.0000 | forbidden |
| 5.114 | V5 (Br p 69% and Cl p 28%) | C1 (Sr d 42%, Ba d 35% and Br d 10%) | 0.0511, 0.0000, 0.0007 | 0.0685 | 0.0000 | 0.0009 | allowed |
| 5.225 | V6 (Br p 76% and Cl p 22%) | C1 (Sr d 42%, Ba d 35% and Br d 10%) | 0.0000, 0.0000, 0.0000 | 0.0000 | 0.0000 | 0.0000 | forbidden |
| 5.338 | V1 (Br p 70% and Cl p 27%) | C2 (Ba d 38%, Br s 18%, Sr s 12% and Br p 11%) | 0.0022, 0.0000, 0.5533 | 0.0031 | 0.0000 | 0.7752 | allowed |
| 5.346 | V7 (Br p 76% and Cl p 21%) | C1 (Sr d 42%, Ba d 35% and Br d 10%) | 0.0000, 0.1255, 0.0000 | 0.0000 | 0.1760 | 0.0000 | allowed |
| 5.360 | V2 (Br p 71% and Cl p 26%) | C2 (Ba d 38%, Br s 18%, Sr s 12% and Br p 11%) | 0.4877, 0.0000, 0.0116 | 0.6861 | 0.0000 | 0.0163 | allowed |
| 5.405 | V8 (Br p 76% and Cl p 21%) | C1 (Sr d 42%, Ba d 35% and Br d 10%) | 0.0000, 0.0000, 0.0000 | 0.0000 | 0.0000 | 0.0000 | forbidden |
| 5.472 | V9 (Br p 80% and Cl p 15%) | C1 (Sr d 42%, Ba d 35% and Br d 10%) | 0.0000, 0.0000, 0.0061 | 0.0001 | 0.0000 | 0.0087 | weak |
| 5.485 | V3 (Br p 73% and Cl p 25%) | C2 (Ba d 38%, Br s 18%, Sr s 12% and Br p 11%) | 0.0000, 0.2688, 0.0000 | 0.0000 | 0.3869 | 0.0000 | allowed |

The lowest transition, at Γ, goes from Br p 70% and Cl p 27% to Sr d 42%, Ba d 35% and Br d 10%. It is forbidden. The lowest allowed one at the points listed lies 0.291 eV higher, at Γ.

#### The spectrum

These are rows of VASP's imaginary part, every 0.1 eV and then every 0.5, on the 6×4×2 mesh, from just under the gap, before any shift.

```
  frequency dependent IMAGINARY DIELECTRIC FUNCTION (independent particle, no local field effects) density-density
     E(ev)      X         Y         Z        XY        YZ        ZX
    4.600000    0.000000    0.000000    0.000000    0.000000    0.000000    0.000000
    4.700000    0.000000    0.000000    0.000000    0.000000    0.000000    0.000000
    4.800000    0.000000    0.000000    0.000000    0.000000    0.000000    0.000000
    4.900000    0.000851    0.000038    0.000779    0.000000    0.000000   -0.000478
    5.000000    0.004980    0.000232    0.004447    0.000000    0.000000   -0.002806
    5.100000    0.013687    0.000995    0.013202    0.000000    0.000000   -0.007996
    5.200000    0.025123    0.002556    0.027026    0.000000    0.000000   -0.013703
    5.300000    0.050192    0.005708    0.090647    0.000000    0.000000   -0.021251
    5.400000    0.145461    0.015806    0.217552    0.000000    0.000000   -0.029928
    5.500000    0.232124    0.059295    0.323947    0.000000    0.000000   -0.038202
    5.600000    0.338759    0.103885    0.429790    0.000000    0.000000   -0.037900
    5.700000    0.451833    0.119267    0.524155    0.000000    0.000000   -0.022068
    5.800000    0.566945    0.134918    0.612101    0.000000    0.000000   -0.005938
    5.900000    0.644371    0.164262    0.710142    0.000000    0.000000    0.011265
    6.000000    0.774938    0.230170    0.840582    0.000000    0.000000   -0.001388
    6.100000    0.934545    0.388387    0.924662    0.000000    0.000000    0.016273
    6.200000    1.205514    0.601209    1.137352    0.000000    0.000000   -0.007887
    6.300000    1.553748    1.009517    1.529955    0.000000    0.000000   -0.031107
    6.400000    1.877685    1.507217    1.959791    0.000000    0.000000   -0.060434
    6.500000    2.442057    2.102627    2.633515    0.000000    0.000000   -0.057598
    6.600000    3.043183    3.141635    3.392026    0.000000    0.000000   -0.034853
    6.700000    3.431297    4.922671    3.817828    0.000000    0.000000    0.004708
    6.800000    4.408277    5.428221    4.647509    0.000000    0.000000   -0.152044
    6.900000    5.091097    6.273180    5.306103    0.000000    0.000000   -0.094791
    7.000000    6.009914    6.963436    5.578915    0.000000    0.000000   -0.101987
    7.100000    6.123128    6.965677    6.092718    0.000000    0.000000   -0.259404
    7.200000    6.882573    7.431383    6.758931    0.000000    0.000000   -0.188329
    7.300000    6.871106    7.860288    6.979155    0.000000    0.000000   -0.075612
    7.400000    7.076091    7.674055    6.899277    0.000000    0.000000    0.009002
    7.500000    8.172367    7.274817    7.403042    0.000000    0.000000    0.314605
    7.600000    8.075629    7.235031    7.070276    0.000000    0.000000    0.344016
    7.700000    7.302254    7.396876    6.977000    0.000000    0.000000   -0.135137
    7.800000    7.537966    6.754783    7.029078    0.000000    0.000000   -0.218608
    7.900000    6.991597    6.667464    6.455461    0.000000    0.000000   -0.127668
    8.000000    6.889364    6.300766    6.707158    0.000000    0.000000    0.138019
    8.100000    6.591385    6.319474    6.334780    0.000000    0.000000    0.086551
    8.200000    6.137391    6.254332    5.624394    0.000000    0.000000    0.020002
    8.300000    5.889029    6.431690    5.913335    0.000000    0.000000    0.054155
    8.400000    6.148438    5.235926    5.709032    0.000000    0.000000    0.182163
    8.500000    5.887881    5.244670    5.601195    0.000000    0.000000    0.234439
    8.600000    5.482269    5.180289    5.440494    0.000000    0.000000    0.303478
    8.700000    5.256362    5.133598    4.972792    0.000000    0.000000    0.172336
    8.800000    4.658090    4.910648    4.638955    0.000000    0.000000    0.030807
    8.900000    4.200201    4.835735    4.620983    0.000000    0.000000    0.225908
    9.000000    4.376292    4.449648    4.146762    0.000000    0.000000    0.008552
    9.100000    3.737969    3.848984    3.825644    0.000000    0.000000   -0.019882
    9.200000    3.433542    3.591289    3.667551    0.000000    0.000000    0.195244
    9.300000    3.194208    3.269618    3.356299    0.000000    0.000000    0.119279
    9.400000    2.892481    3.030902    3.181519    0.000000    0.000000   -0.008144
    9.500000    3.057721    2.914077    3.080096    0.000000    0.000000    0.015157
    9.600000    2.851898    2.695024    3.077939    0.000000    0.000000    0.033846
    9.700000    2.684161    2.687265    3.016360    0.000000    0.000000    0.051767
    9.800000    2.536841    2.449348    2.970689    0.000000    0.000000   -0.057000
    9.900000    2.985774    2.628640    3.070869    0.000000    0.000000   -0.100144
   10.000000    2.882669    2.627896    2.963129    0.000000    0.000000   -0.230518
   10.100000    2.848650    2.600602    2.766900    0.000000    0.000000   -0.119638
   10.200000    2.714927    2.800552    2.685598    0.000000    0.000000   -0.082494
   10.300000    2.856801    2.869168    3.149513    0.000000    0.000000    0.006379
   10.400000    3.017653    2.689529    2.929541    0.000000    0.000000   -0.099471
   10.500000    3.225933    2.630847    3.218944    0.000000    0.000000    0.011840
   10.600000    3.167902    2.810191    3.364576    0.000000    0.000000    0.271571
   10.700000    2.780544    2.513873    2.747541    0.000000    0.000000   -0.027313
   10.800000    2.782360    3.188469    2.684764    0.000000    0.000000   -0.022396
   10.900000    2.993119    3.071619    3.209621    0.000000    0.000000   -0.010279
   11.000000    3.342621    2.663558    3.209781    0.000000    0.000000    0.039576
   11.100000    3.014195    2.577594    2.804090    0.000000    0.000000   -0.101039
   11.200000    2.811083    2.436069    3.071247    0.000000    0.000000    0.044368
   11.300000    2.587294    2.122666    2.830772    0.000000    0.000000    0.236401
   11.400000    2.469501    2.034520    2.518535    0.000000    0.000000   -0.039737
   11.500000    2.402278    2.170753    2.480188    0.000000    0.000000    0.024482
   11.600000    2.244600    2.002750    2.182125    0.000000    0.000000   -0.092743
   11.700000    2.312158    1.968768    2.364760    0.000000    0.000000   -0.034780
   11.800000    2.109453    1.916914    2.127084    0.000000    0.000000   -0.050091
   11.900000    2.117551    1.926869    2.193149    0.000000    0.000000   -0.058307
   12.000000    2.192519    2.041773    2.357121    0.000000    0.000000   -0.035993
   12.100000    2.169213    1.954907    2.278416    0.000000    0.000000    0.031506
   12.200000    2.251809    2.170213    2.372072    0.000000    0.000000    0.028213
   12.300000    2.314520    2.044032    2.271389    0.000000    0.000000    0.014504
   12.400000    2.300374    2.111666    2.182934    0.000000    0.000000    0.084808
   12.500000    2.437041    2.228601    2.349029    0.000000    0.000000    0.041572
   12.600000    2.565458    2.481737    2.395791    0.000000    0.000000   -0.068335
   12.700000    2.521653    2.436461    2.480904    0.000000    0.000000    0.059991
   12.800000    2.554456    2.876376    2.405083    0.000000    0.000000    0.098844
   12.900000    2.834351    3.424889    2.788561    0.000000    0.000000    0.005717
   13.000000    2.461828    3.036746    2.681036    0.000000    0.000000    0.112470
   13.100000    2.507112    2.928570    2.719479    0.000000    0.000000   -0.101811
   13.200000    2.649368    2.662018    2.620478    0.000000    0.000000   -0.148281
   13.300000    2.328877    2.657516    2.308085    0.000000    0.000000    0.012413
   13.400000    2.290756    2.440957    2.332888    0.000000    0.000000   -0.028152
   13.500000    2.434928    2.233099    2.384294    0.000000    0.000000    0.007620
   13.600000    2.151647    2.157271    2.254952    0.000000    0.000000    0.094926
   13.700000    2.229470    2.231210    2.158457    0.000000    0.000000    0.125336
   13.800000    2.107291    2.102644    2.140838    0.000000    0.000000    0.036915
   13.900000    2.030809    2.042546    2.009354    0.000000    0.000000   -0.017991
   14.000000    2.079529    2.009022    1.971317    0.000000    0.000000   -0.048735
   14.100000    1.864710    1.810628    1.856791    0.000000    0.000000    0.028504
   14.200000    1.833422    1.711845    1.842768    0.000000    0.000000   -0.062560
   14.300000    1.797669    1.570490    1.896157    0.000000    0.000000   -0.063841
   14.400000    1.867797    1.616668    1.934204    0.000000    0.000000   -0.051607
   14.500000    1.796118    1.643703    1.788619    0.000000    0.000000   -0.095185
   14.600000    1.767284    1.901813    1.724059    0.000000    0.000000   -0.148174
   14.700000    1.446992    1.852717    1.678164    0.000000    0.000000   -0.153601
   14.800000    1.376920    1.968984    1.596978    0.000000    0.000000   -0.076777
   15.000000    1.476706    1.617168    1.359281    0.000000    0.000000   -0.029196
   15.500000    1.224289    1.440461    1.314713    0.000000    0.000000   -0.071668
   16.000000    1.197282    1.243032    1.071996    0.000000    0.000000   -0.049772
   16.500000    0.966088    1.587781    0.973249    0.000000    0.000000    0.015160
   17.000000    1.458535    1.399975    1.529478    0.000000    0.000000    0.039966
   17.500000    1.551733    2.129198    1.644493    0.000000    0.000000   -0.040625
   18.000000    2.004277    1.255916    2.085603    0.000000    0.000000   -0.049385
   18.500000    1.252023    1.202019    1.291211    0.000000    0.000000    0.024946
   19.000000    1.050053    0.996515    1.145192    0.000000    0.000000    0.041623
   19.500000    0.740011    0.582063    0.783025    0.000000    0.000000   -0.015852
   20.000000    0.604800    0.581057    0.616785    0.000000    0.000000    0.001387
   20.500000    0.583507    0.463946    0.612026    0.000000    0.000000   -0.006638
   21.000000    0.621324    0.563851    0.581738    0.000000    0.000000   -0.010864
   21.500000    0.542967    0.917799    0.574840    0.000000    0.000000    0.033751
   22.000000    0.894583    0.797421    0.775707    0.000000    0.000000    0.035275
```

Every transition under 30 eV was moved up by the 0.731 eV that brings the gap to HSE06's, with its dipole kept, and ε₁ was found again. That takes the mean static permittivity from 3.55 to 3.37, with principal values from 3.36 to 3.37.

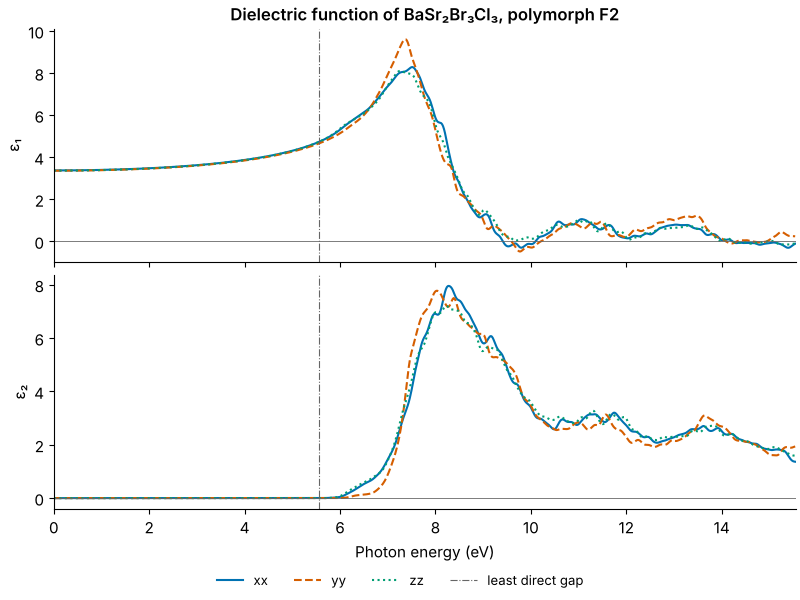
Ordering F2-1 (P21/m). The real (top) and imaginary (bottom) diagonal parts of the dielectric tensor from independent transitions in r²SCAN+rVV10, moved up by 0.73 eV to HSE06's gap, smoothed by 0.05 eV.

The table gives the tensor that results, in the axes above, each value as a mean over 0.02 eV. The complex index is n + ik = √ε, the absorption coefficient is α = 4πk/λ, and the reflectance face on is |(√ε − 1)/(√ε + 1)|². In the table n, k and α are those of the mean of the tensor's diagonal, and R is the mean over its three principal polarisations.

| Energy (eV) | ε₁ xx | ε₁ yy | ε₁ zz | ε₁ xz | ε₂ xx | ε₂ yy | ε₂ zz | ε₂ xz | n | k | α (1/µm) | R (%) |
| --- | --- | --- | --- | --- | --- | --- | --- | --- | --- | --- | --- | --- |
| 0.0 | 3.37 | 3.36 | 3.37 | 0.00 | 0.00 | 0.00 | 0.00 | 0.00 | 1.835 | 0.000 | 0.00 | 8.7 |
| 0.5 | 3.38 | 3.36 | 3.37 | 0.00 | 0.00 | 0.00 | 0.00 | 0.00 | 1.836 | 0.000 | 0.00 | 8.7 |
| 1.0 | 3.40 | 3.38 | 3.39 | 0.00 | 0.00 | 0.00 | 0.00 | 0.00 | 1.841 | 0.000 | 0.00 | 8.8 |
| 1.5 | 3.43 | 3.41 | 3.42 | 0.00 | 0.00 | 0.00 | 0.00 | 0.00 | 1.850 | 0.000 | 0.00 | 8.9 |
| 2.0 | 3.47 | 3.46 | 3.47 | 0.00 | 0.00 | 0.00 | 0.00 | 0.00 | 1.862 | 0.000 | 0.00 | 9.1 |
| 2.5 | 3.54 | 3.52 | 3.53 | 0.00 | 0.00 | 0.00 | 0.00 | 0.00 | 1.879 | 0.000 | 0.00 | 9.3 |
| 3.0 | 3.62 | 3.60 | 3.61 | 0.00 | 0.00 | 0.00 | 0.00 | 0.00 | 1.901 | 0.000 | 0.00 | 9.6 |
| 3.5 | 3.73 | 3.71 | 3.72 | 0.00 | 0.00 | 0.00 | 0.00 | 0.00 | 1.929 | 0.000 | 0.00 | 10.1 |
| 4.0 | 3.87 | 3.85 | 3.86 | 0.00 | 0.00 | 0.00 | 0.00 | 0.00 | 1.964 | 0.000 | 0.00 | 10.6 |
| 4.5 | 4.05 | 4.02 | 4.05 | 0.00 | 0.00 | 0.00 | 0.00 | 0.00 | 2.010 | 0.000 | 0.00 | 11.3 |
| 4.6 | 4.10 | 4.07 | 4.09 | 0.00 | 0.00 | 0.00 | 0.00 | 0.00 | 2.021 | 0.000 | 0.00 | 11.4 |
| 4.7 | 4.15 | 4.11 | 4.14 | 0.00 | 0.00 | 0.00 | 0.00 | 0.00 | 2.033 | 0.000 | 0.00 | 11.6 |
| 4.8 | 4.20 | 4.16 | 4.19 | 0.00 | 0.00 | 0.00 | 0.00 | 0.00 | 2.045 | 0.000 | 0.00 | 11.8 |
| 4.9 | 4.25 | 4.21 | 4.24 | 0.00 | 0.00 | 0.00 | 0.00 | 0.00 | 2.058 | 0.000 | 0.00 | 12.0 |
| 5.0 | 4.31 | 4.27 | 4.30 | 0.00 | 0.00 | 0.00 | 0.00 | 0.00 | 2.071 | 0.000 | 0.00 | 12.2 |
| 5.1 | 4.37 | 4.32 | 4.36 | 0.00 | 0.00 | 0.00 | 0.00 | 0.00 | 2.086 | 0.000 | 0.00 | 12.4 |
| 5.2 | 4.43 | 4.39 | 4.43 | 0.00 | 0.00 | 0.00 | 0.00 | 0.00 | 2.102 | 0.000 | 0.00 | 12.6 |
| 5.3 | 4.51 | 4.45 | 4.50 | 0.00 | 0.00 | 0.00 | 0.00 | 0.00 | 2.119 | 0.000 | 0.00 | 12.9 |
| 5.4 | 4.59 | 4.53 | 4.59 | -0.01 | 0.00 | 0.00 | 0.00 | 0.00 | 2.137 | 0.000 | 0.00 | 13.1 |
| 5.5 | 4.67 | 4.61 | 4.67 | -0.01 | 0.00 | 0.00 | 0.00 | 0.00 | 2.157 | 0.000 | 0.00 | 13.4 |
| 5.6 | 4.77 | 4.69 | 4.77 | -0.01 | 0.00 | 0.00 | 0.00 | 0.00 | 2.178 | 0.000 | 0.00 | 13.7 |
| 5.7 | 4.88 | 4.79 | 4.89 | -0.01 | 0.00 | 0.00 | 0.00 | 0.00 | 2.202 | 0.000 | 0.03 | 14.1 |
| 5.8 | 5.00 | 4.89 | 5.02 | -0.02 | 0.01 | 0.00 | 0.01 | -0.01 | 2.229 | 0.002 | 0.09 | 14.5 |
| 5.9 | 5.14 | 5.00 | 5.17 | -0.02 | 0.02 | 0.00 | 0.02 | -0.01 | 2.259 | 0.003 | 0.20 | 14.9 |
| 6.0 | 5.31 | 5.14 | 5.36 | -0.02 | 0.04 | 0.00 | 0.06 | -0.02 | 2.295 | 0.008 | 0.48 | 15.4 |
| 6.1 | 5.51 | 5.29 | 5.55 | -0.02 | 0.11 | 0.01 | 0.18 | -0.03 | 2.334 | 0.021 | 1.32 | 16.0 |
| 6.2 | 5.66 | 5.46 | 5.68 | -0.01 | 0.21 | 0.04 | 0.29 | -0.04 | 2.367 | 0.038 | 2.39 | 16.5 |
| 6.3 | 5.83 | 5.62 | 5.81 | 0.01 | 0.30 | 0.09 | 0.40 | -0.04 | 2.399 | 0.055 | 3.51 | 17.0 |
| 6.4 | 5.98 | 5.79 | 5.94 | 0.02 | 0.42 | 0.11 | 0.50 | -0.02 | 2.431 | 0.071 | 4.60 | 17.4 |
| 6.5 | 6.14 | 6.00 | 6.08 | 0.02 | 0.54 | 0.13 | 0.58 | -0.01 | 2.466 | 0.085 | 5.57 | 18.0 |
| 6.6 | 6.30 | 6.26 | 6.26 | 0.02 | 0.62 | 0.16 | 0.68 | 0.00 | 2.507 | 0.096 | 6.46 | 18.5 |
| 6.7 | 6.55 | 6.60 | 6.48 | 0.00 | 0.71 | 0.20 | 0.77 | 0.00 | 2.560 | 0.110 | 7.44 | 19.3 |
| 6.8 | 6.79 | 6.99 | 6.68 | 0.00 | 0.89 | 0.34 | 0.91 | 0.01 | 2.615 | 0.136 | 9.40 | 20.1 |
| 6.9 | 7.11 | 7.43 | 7.05 | -0.04 | 1.11 | 0.53 | 1.05 | 0.00 | 2.687 | 0.166 | 11.63 | 21.1 |
| 7.0 | 7.38 | 7.95 | 7.42 | -0.04 | 1.46 | 0.86 | 1.41 | -0.02 | 2.763 | 0.225 | 15.93 | 22.2 |
| 7.1 | 7.61 | 8.40 | 7.73 | -0.03 | 1.77 | 1.34 | 1.81 | -0.06 | 2.828 | 0.290 | 20.85 | 23.3 |
| 7.2 | 7.95 | 8.91 | 8.07 | 0.00 | 2.24 | 1.90 | 2.40 | -0.06 | 2.907 | 0.375 | 27.34 | 24.5 |
| 7.3 | 8.06 | 9.44 | 8.11 | 0.01 | 2.89 | 2.82 | 3.23 | -0.04 | 2.964 | 0.503 | 37.22 | 25.7 |
| 7.4 | 8.06 | 9.74 | 7.97 | 0.01 | 3.34 | 4.31 | 3.73 | -0.03 | 2.998 | 0.633 | 47.47 | 26.7 |
| 7.5 | 8.35 | 8.56 | 7.92 | -0.13 | 3.91 | 5.51 | 4.26 | -0.06 | 2.977 | 0.766 | 58.21 | 27.4 |
| 7.6 | 8.01 | 8.10 | 7.52 | -0.02 | 5.07 | 6.28 | 5.36 | -0.06 | 2.960 | 0.940 | 72.44 | 28.5 |
| 7.7 | 7.78 | 7.46 | 7.03 | 0.03 | 5.92 | 6.93 | 5.69 | -0.13 | 2.922 | 1.057 | 82.49 | 29.2 |
| 7.8 | 7.01 | 6.63 | 6.90 | 0.00 | 6.13 | 7.13 | 5.97 | -0.21 | 2.848 | 1.125 | 88.95 | 29.1 |
| 7.9 | 6.69 | 6.14 | 6.42 | 0.21 | 6.67 | 7.36 | 6.57 | -0.20 | 2.812 | 1.221 | 97.75 | 29.8 |
| 8.0 | 5.75 | 5.23 | 5.49 | 0.37 | 6.99 | 7.86 | 7.11 | -0.22 | 2.705 | 1.352 | 109.65 | 30.5 |
| 8.1 | 5.72 | 4.34 | 4.99 | 0.29 | 6.81 | 7.75 | 6.88 | 0.05 | 2.622 | 1.363 | 111.86 | 30.1 |
| 8.2 | 5.27 | 3.75 | 4.55 | 0.36 | 7.80 | 7.22 | 7.28 | 0.21 | 2.571 | 1.446 | 120.15 | 30.8 |
| 8.3 | 4.03 | 3.69 | 3.75 | 0.00 | 7.81 | 6.98 | 6.93 | 0.44 | 2.450 | 1.477 | 124.28 | 30.4 |
| 8.4 | 2.98 | 2.76 | 3.28 | -0.29 | 7.56 | 7.76 | 7.03 | 0.08 | 2.349 | 1.585 | 134.95 | 31.6 |
| 8.5 | 2.85 | 2.23 | 2.84 | 0.00 | 7.47 | 6.81 | 7.06 | -0.19 | 2.261 | 1.573 | 135.51 | 31.0 |
| 8.6 | 2.14 | 2.18 | 2.18 | 0.23 | 7.12 | 6.66 | 6.61 | -0.19 | 2.156 | 1.576 | 137.33 | 30.7 |
| 8.7 | 1.86 | 1.78 | 2.14 | 0.24 | 7.03 | 6.48 | 6.67 | 0.24 | 2.112 | 1.593 | 140.43 | 30.9 |
| 8.8 | 1.54 | 1.62 | 1.66 | 0.03 | 6.52 | 6.48 | 6.27 | 0.18 | 2.029 | 1.583 | 141.19 | 30.5 |
| 8.9 | 1.14 | 1.47 | 1.14 | 0.08 | 6.13 | 6.11 | 5.86 | 0.05 | 1.924 | 1.567 | 141.33 | 30.1 |
| 9.0 | 1.30 | 1.17 | 1.70 | 0.07 | 5.66 | 6.17 | 5.30 | 0.15 | 1.906 | 1.498 | 136.64 | 28.6 |
| 9.1 | 1.40 | 0.40 | 1.39 | 0.18 | 5.88 | 5.45 | 5.56 | 0.08 | 1.843 | 1.528 | 140.91 | 29.4 |
| 9.2 | 0.52 | 0.72 | 1.00 | 0.13 | 6.10 | 5.17 | 5.54 | 0.13 | 1.789 | 1.566 | 146.07 | 30.0 |
| 9.3 | 0.31 | 0.58 | 0.66 | 0.02 | 5.51 | 5.31 | 5.71 | 0.28 | 1.740 | 1.583 | 149.25 | 30.5 |
| 9.4 | 0.07 | 0.47 | 0.30 | -0.15 | 5.49 | 5.19 | 5.19 | 0.26 | 1.670 | 1.584 | 150.94 | 30.7 |
| 9.5 | -0.28 | 0.16 | 0.16 | -0.09 | 4.91 | 5.08 | 4.81 | 0.02 | 1.573 | 1.568 | 150.97 | 30.7 |
| 9.6 | -0.22 | 0.01 | 0.20 | 0.02 | 4.46 | 4.95 | 4.81 | 0.14 | 1.539 | 1.540 | 149.81 | 30.2 |
| 9.7 | 0.02 | -0.28 | 0.15 | -0.21 | 4.38 | 4.72 | 4.15 | 0.12 | 1.480 | 1.492 | 146.69 | 29.3 |
| 9.8 | -0.39 | -0.48 | 0.05 | -0.01 | 3.85 | 3.88 | 3.80 | -0.07 | 1.337 | 1.436 | 142.65 | 29.0 |
| 9.9 | -0.17 | -0.24 | 0.20 | -0.02 | 3.53 | 3.64 | 3.70 | 0.21 | 1.333 | 1.359 | 136.38 | 26.9 |
| 10.0 | -0.22 | -0.38 | 0.05 | -0.14 | 3.49 | 3.52 | 3.62 | 0.14 | 1.298 | 1.366 | 138.42 | 27.4 |
| 10.1 | -0.03 | -0.18 | 0.15 | -0.19 | 2.98 | 3.05 | 3.30 | 0.00 | 1.243 | 1.251 | 128.11 | 24.7 |
| 10.2 | 0.28 | -0.01 | 0.35 | -0.11 | 3.02 | 2.92 | 3.04 | 0.02 | 1.267 | 1.182 | 122.22 | 22.5 |
| 10.3 | 0.33 | 0.05 | 0.52 | -0.08 | 2.80 | 2.80 | 3.09 | 0.04 | 1.266 | 1.143 | 119.28 | 21.5 |
| 10.4 | 0.43 | 0.31 | 0.62 | -0.13 | 2.73 | 2.67 | 2.90 | 0.06 | 1.275 | 1.084 | 114.24 | 19.7 |
| 10.5 | 0.74 | 0.36 | 0.79 | -0.18 | 2.46 | 2.54 | 2.91 | -0.01 | 1.294 | 1.020 | 108.51 | 18.0 |
| 10.6 | 1.00 | 0.64 | 0.76 | -0.17 | 2.92 | 2.61 | 3.09 | -0.06 | 1.375 | 1.045 | 112.25 | 18.4 |
| 10.7 | 0.72 | 0.69 | 0.66 | -0.13 | 2.94 | 2.57 | 2.93 | -0.19 | 1.339 | 1.051 | 113.95 | 18.5 |
| 10.8 | 0.84 | 0.81 | 0.71 | 0.05 | 2.86 | 2.56 | 2.89 | -0.17 | 1.354 | 1.023 | 111.95 | 17.8 |
| 10.9 | 0.73 | 0.87 | 0.84 | 0.06 | 2.87 | 2.85 | 2.90 | -0.08 | 1.379 | 1.042 | 115.07 | 18.2 |
| 11.0 | 1.05 | 0.76 | 1.14 | 0.05 | 2.73 | 2.91 | 2.98 | 0.00 | 1.419 | 1.013 | 112.94 | 17.5 |
| 11.1 | 1.06 | 0.60 | 0.84 | -0.05 | 3.02 | 2.79 | 3.07 | -0.10 | 1.398 | 1.058 | 119.03 | 18.7 |
| 11.2 | 1.00 | 0.82 | 1.13 | 0.15 | 3.17 | 2.47 | 3.00 | -0.11 | 1.419 | 1.016 | 115.29 | 17.5 |
| 11.3 | 0.84 | 0.96 | 0.79 | 0.18 | 3.08 | 2.70 | 3.37 | 0.17 | 1.420 | 1.073 | 122.94 | 18.9 |
| 11.4 | 0.46 | 0.68 | 0.35 | -0.10 | 3.16 | 2.66 | 3.02 | 0.00 | 1.320 | 1.115 | 128.89 | 20.3 |
| 11.5 | 0.47 | 1.03 | 0.59 | -0.05 | 2.85 | 3.06 | 2.68 | 0.00 | 1.350 | 1.061 | 123.62 | 18.9 |
| 11.6 | 0.82 | 0.45 | 0.99 | 0.00 | 2.89 | 3.23 | 3.06 | 0.01 | 1.397 | 1.094 | 128.66 | 19.6 |
| 11.7 | 0.81 | 0.24 | 0.66 | 0.00 | 3.15 | 2.73 | 3.17 | 0.04 | 1.350 | 1.119 | 132.65 | 20.5 |
| 11.8 | 0.25 | 0.33 | 0.33 | -0.02 | 3.11 | 2.55 | 2.89 | -0.08 | 1.259 | 1.132 | 135.36 | 21.1 |
| 11.9 | 0.16 | 0.23 | 0.50 | 0.15 | 2.92 | 2.58 | 2.98 | -0.01 | 1.252 | 1.129 | 136.17 | 21.2 |
| 12.0 | 0.11 | 0.17 | 0.09 | 0.06 | 2.80 | 2.30 | 3.07 | 0.24 | 1.194 | 1.141 | 138.72 | 21.8 |
| 12.1 | 0.18 | 0.38 | 0.08 | -0.23 | 2.43 | 1.96 | 2.49 | 0.10 | 1.121 | 1.023 | 125.40 | 19.1 |
| 12.2 | 0.26 | 0.60 | 0.19 | -0.08 | 2.53 | 2.16 | 2.60 | 0.06 | 1.184 | 1.027 | 126.95 | 18.7 |
| 12.3 | 0.15 | 0.39 | 0.13 | -0.09 | 2.31 | 2.15 | 2.21 | -0.08 | 1.109 | 1.002 | 124.95 | 18.7 |
| 12.4 | 0.39 | 0.58 | 0.42 | -0.05 | 2.22 | 1.98 | 2.35 | 0.05 | 1.161 | 0.940 | 118.09 | 16.3 |
| 12.5 | 0.24 | 0.61 | 0.30 | -0.06 | 2.29 | 2.02 | 2.25 | -0.01 | 1.141 | 0.958 | 121.39 | 17.1 |
| 12.6 | 0.48 | 0.82 | 0.52 | -0.03 | 2.08 | 1.92 | 2.24 | -0.05 | 1.178 | 0.883 | 112.71 | 14.7 |
| 12.7 | 0.69 | 0.95 | 0.75 | 0.03 | 2.11 | 2.08 | 2.20 | -0.05 | 1.239 | 0.859 | 110.55 | 13.9 |
| 12.8 | 0.69 | 0.92 | 0.56 | 0.02 | 2.11 | 1.96 | 2.30 | 0.05 | 1.218 | 0.872 | 113.11 | 14.3 |
| 12.9 | 0.76 | 1.10 | 0.68 | 0.06 | 2.22 | 2.07 | 2.26 | -0.09 | 1.262 | 0.865 | 113.03 | 14.0 |
| 13.0 | 0.79 | 0.87 | 0.64 | 0.00 | 2.23 | 2.09 | 2.25 | 0.07 | 1.241 | 0.881 | 116.12 | 14.4 |
| 13.1 | 0.77 | 1.09 | 0.59 | 0.04 | 2.42 | 2.21 | 2.31 | 0.07 | 1.280 | 0.905 | 120.11 | 15.0 |
| 13.2 | 0.77 | 1.15 | 0.66 | -0.06 | 2.46 | 2.31 | 2.38 | 0.05 | 1.302 | 0.916 | 122.49 | 15.3 |
| 13.3 | 0.87 | 1.24 | 0.86 | -0.05 | 2.51 | 2.47 | 2.29 | -0.07 | 1.343 | 0.902 | 121.60 | 14.9 |
| 13.4 | 0.61 | 1.10 | 0.61 | 0.04 | 2.59 | 2.49 | 2.51 | 0.01 | 1.307 | 0.969 | 131.57 | 16.6 |
| 13.5 | 0.59 | 1.28 | 0.53 | -0.01 | 2.59 | 2.86 | 2.57 | 0.11 | 1.340 | 0.998 | 136.53 | 17.4 |
| 13.6 | 0.58 | 1.11 | 0.82 | -0.04 | 2.76 | 3.12 | 2.55 | -0.02 | 1.372 | 1.024 | 141.15 | 17.9 |
| 13.7 | 0.25 | 0.56 | 0.49 | 0.02 | 2.51 | 2.97 | 2.65 | 0.08 | 1.260 | 1.075 | 149.23 | 19.6 |
| 13.8 | 0.33 | 0.39 | 0.35 | -0.19 | 2.48 | 2.93 | 2.71 | 0.01 | 1.243 | 1.090 | 152.40 | 20.1 |
| 13.9 | 0.28 | 0.16 | 0.08 | -0.03 | 2.64 | 2.73 | 2.70 | -0.16 | 1.197 | 1.123 | 158.20 | 21.3 |
| 14.0 | -0.06 | 0.12 | -0.03 | 0.06 | 2.48 | 2.64 | 2.37 | 0.01 | 1.120 | 1.114 | 158.12 | 21.9 |
| 14.1 | 0.04 | -0.11 | 0.16 | -0.02 | 2.37 | 2.55 | 2.32 | 0.00 | 1.104 | 1.091 | 155.92 | 21.4 |
| 14.2 | 0.06 | -0.19 | 0.01 | 0.06 | 2.46 | 2.41 | 2.47 | -0.04 | 1.096 | 1.115 | 160.54 | 22.3 |
| 14.3 | -0.16 | 0.00 | -0.08 | 0.06 | 2.28 | 2.16 | 2.31 | 0.07 | 1.042 | 1.079 | 156.41 | 21.9 |
| 14.4 | -0.03 | 0.10 | -0.05 | -0.03 | 2.23 | 2.14 | 2.14 | 0.12 | 1.043 | 1.040 | 151.84 | 20.6 |
| 14.5 | -0.06 | 0.07 | -0.01 | -0.13 | 2.05 | 2.04 | 2.09 | 0.07 | 1.015 | 1.016 | 149.27 | 20.3 |
| 14.6 | -0.11 | -0.01 | -0.14 | -0.10 | 2.08 | 2.11 | 2.07 | -0.02 | 1.000 | 1.043 | 154.40 | 21.4 |
| 14.7 | -0.05 | 0.01 | -0.06 | -0.08 | 2.06 | 2.05 | 1.97 | -0.05 | 0.999 | 1.015 | 151.16 | 20.5 |
| 14.8 | -0.21 | -0.08 | -0.09 | -0.06 | 1.93 | 1.87 | 1.87 | 0.05 | 0.940 | 1.006 | 150.90 | 21.3 |
| 14.9 | -0.10 | -0.05 | -0.04 | -0.09 | 1.87 | 1.81 | 1.90 | -0.07 | 0.946 | 0.981 | 148.11 | 20.4 |
| 15.0 | -0.09 | 0.05 | 0.05 | -0.06 | 1.82 | 1.60 | 1.81 | -0.06 | 0.934 | 0.933 | 141.89 | 19.0 |
| 15.1 | -0.02 | 0.23 | 0.00 | -0.06 | 1.80 | 1.64 | 1.93 | -0.04 | 0.965 | 0.928 | 142.07 | 18.3 |
| 15.2 | -0.12 | 0.41 | -0.17 | -0.08 | 1.80 | 1.56 | 1.85 | -0.08 | 0.943 | 0.921 | 141.90 | 18.6 |
| 15.3 | -0.21 | 0.38 | -0.15 | -0.07 | 1.82 | 1.92 | 1.77 | -0.14 | 0.961 | 0.956 | 148.24 | 19.7 |
| 15.4 | -0.36 | 0.24 | -0.12 | 0.00 | 1.58 | 1.93 | 1.67 | -0.15 | 0.908 | 0.952 | 148.57 | 20.7 |
| 15.5 | -0.14 | 0.28 | -0.10 | 0.09 | 1.35 | 1.90 | 1.57 | -0.11 | 0.900 | 0.893 | 140.23 | 18.8 |
| 16.0 | 0.00 | 0.17 | 0.07 | 0.01 | 1.27 | 1.70 | 1.28 | 0.01 | 0.866 | 0.818 | 132.65 | 16.8 |
| 16.5 | 0.24 | 0.25 | 0.14 | 0.02 | 1.05 | 1.28 | 1.19 | 0.01 | 0.838 | 0.702 | 117.32 | 13.4 |
| 17.0 | 0.43 | 0.65 | 0.50 | 0.07 | 1.11 | 1.41 | 1.00 | -0.01 | 0.952 | 0.617 | 106.24 | 9.3 |
| 17.5 | 0.74 | 0.46 | 0.77 | 0.00 | 1.43 | 1.32 | 1.34 | 0.07 | 1.041 | 0.655 | 116.12 | 9.5 |
| 18.0 | 0.76 | 0.82 | 0.68 | 0.00 | 1.59 | 2.23 | 1.46 | -0.07 | 1.155 | 0.762 | 139.03 | 11.5 |
| 18.5 | 0.52 | -0.36 | 0.40 | 0.00 | 1.91 | 2.02 | 1.86 | 0.02 | 1.031 | 0.936 | 175.46 | 18.0 |
| 19.0 | -0.14 | -0.07 | -0.21 | 0.08 | 1.23 | 1.20 | 1.22 | 0.00 | 0.737 | 0.826 | 158.99 | 20.3 |
| 19.5 | 0.12 | -0.04 | 0.11 | 0.03 | 1.20 | 1.21 | 1.22 | -0.02 | 0.798 | 0.758 | 149.87 | 16.2 |
| 20.0 | -0.17 | -0.10 | -0.10 | -0.04 | 1.34 | 1.08 | 1.26 | 0.00 | 0.746 | 0.824 | 167.02 | 20.0 |
| 20.5 | 0.03 | 0.00 | 0.03 | 0.01 | 0.73 | 0.57 | 0.67 | 0.00 | 0.582 | 0.566 | 117.52 | 17.7 |
| 21.0 | 0.20 | 0.22 | 0.15 | -0.01 | 0.66 | 0.54 | 0.68 | 0.01 | 0.649 | 0.483 | 102.80 | 12.1 |
| 21.5 | 0.30 | 0.42 | 0.29 | -0.03 | 0.66 | 0.49 | 0.65 | -0.03 | 0.717 | 0.418 | 91.15 | 8.2 |
| 22.0 | 0.51 | 0.63 | 0.48 | 0.02 | 0.52 | 0.67 | 0.57 | -0.02 | 0.818 | 0.357 | 79.63 | 4.8 |
| 22.5 | 0.81 | 0.63 | 0.71 | -0.01 | 0.78 | 0.70 | 0.75 | 0.03 | 0.935 | 0.397 | 90.56 | 4.2 |
| 23.0 | 0.92 | 0.80 | 0.92 | -0.03 | 1.14 | 1.02 | 0.90 | -0.10 | 1.055 | 0.482 | 112.40 | 5.3 |

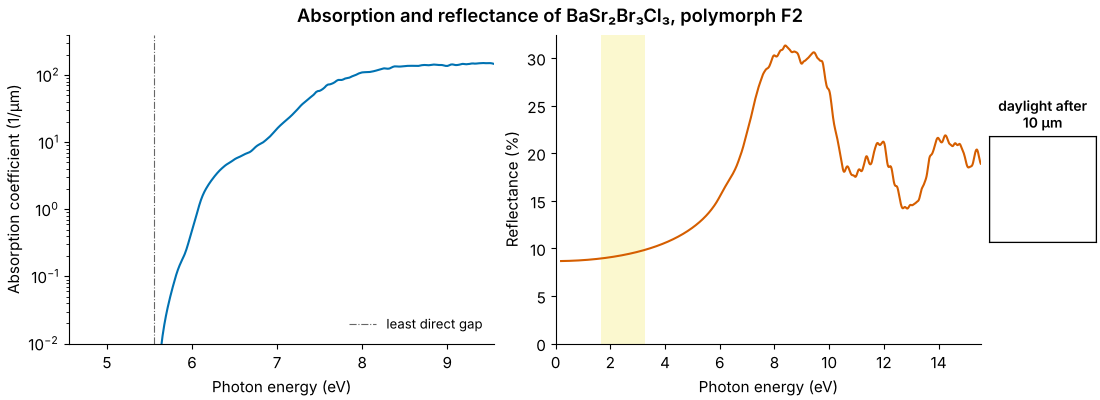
Ordering F2-1 (P21/m). The absorption coefficient of the mean permittivity (left), and the reflectance face on as a mean over polarisations, smoothed by 0.05 eV (middle), moved up by 0.73 eV to HSE06's gap. Yellow marks the visible range. The square is the colour of daylight after 10 µm of the crystal, with no loss to reflection.

Daylight that has passed 10 µm of the crystal has the CIELAB coordinates L* 100, a* 0, b* 0, which is colourless. With no shift it has L* 100, a* 0, b* 0, which is colourless. Daylight and the eye are the CIE's standards, D65 and the observer of 1931.

These are the most prominent peaks of the mean ε₂ between bands below 16 eV, after smoothing by 0.1 eV. The shares are those of the transitions within 0.25 eV of each, by the shells on which they start and end.

| Energy (eV) | ε₂ | Largest shares |
| --- | --- | --- |
| 8.30 | 7.40 | Br p → Sr d 35%, Cl p → Sr d 15% and Br p → Ba d 15% |
| 13.68 | 2.75 | Br p → Ba f 22%, Cl p → Ba f 16% and Br p → Sr d 11% |

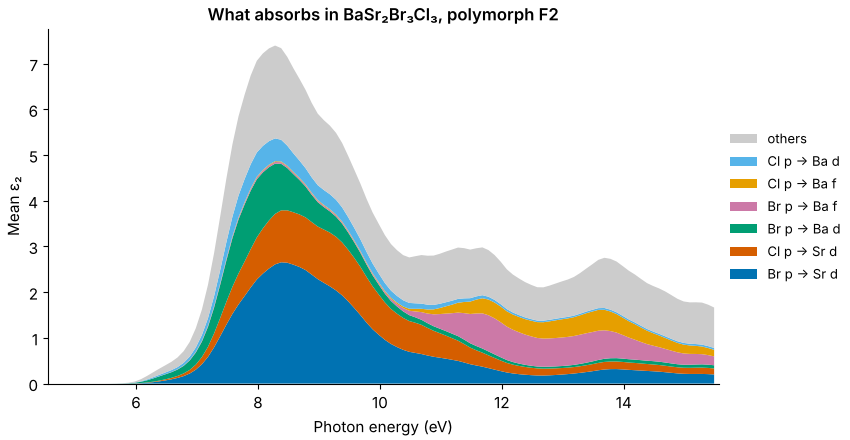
Ordering F2-1 (P21/m). The mean ε₂, moved up by 0.73 eV to HSE06's gap, smoothed by 0.1 eV and split by the shells on which its transitions start and end. The shares are those at the coarser mesh's points, by the states' weights in the atoms' spheres.

#### Energy loss and films

A fast electron loses energy in proportion to −Im(1/ε), which peaks at a plasmon, where ε₁ passes through zero. A peak at which ε₁ stays far from zero comes from transitions between bands, and the main plasmon can lie above the range shown. Local fields, which are left out, move such peaks, and transitions above 30 eV count here only by their static part.

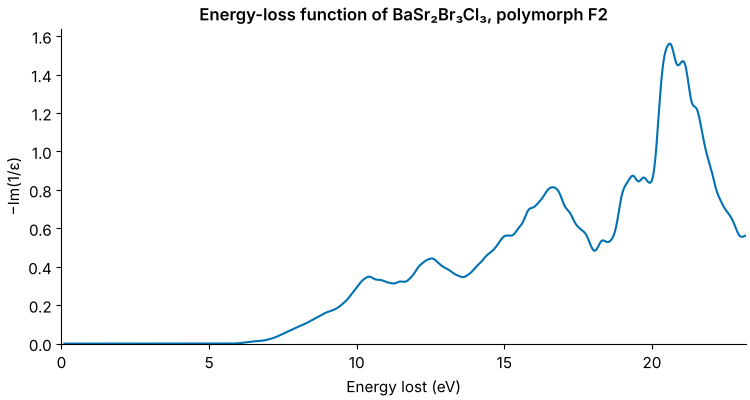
Ordering F2-1 (P21/m). The loss function of the mean permittivity, as fast electrons would see it at small angles, moved up by 0.73 eV to HSE06's gap, smoothed by 0.1 eV.

| Peak (eV) | −Im(1/ε) | ε₁ there | ε₂ there |
| --- | --- | --- | --- |
| 16.64 | 0.81 | 0.24 | 1.14 |
| 20.60 | 1.56 | 0.04 | 0.63 |

A free-standing film of thickness d passes the share |(1 − r²) e^(iδ) / (1 − r² e^(2iδ))|² of the light, with r = (√ε − 1)/(√ε + 1) and δ = 2π √ε d/λ. The table gives it in %, for the mean permittivity.

| Wavelength (nm) | 50 nm | 200 nm | 1000 nm |
| --- | --- | --- | --- |
| 193 | 50.5 | 29.5 | 0.6 |
| 248 | 86.6 | 67.3 | 71.2 |
| 355 | 67.2 | 88.3 | 92.0 |
| 405 | 68.0 | 94.0 | 69.9 |
| 486 | 71.4 | 69.2 | 80.5 |
| 589 | 76.3 | 80.4 | 75.1 |
| 656 | 79.1 | 93.2 | 75.4 |
| 1064 | 89.8 | 77.8 | 70.5 |
| 1550 | 94.7 | 70.6 | 73.8 |
| 2500 | 97.9 | 79.0 | 70.8 |

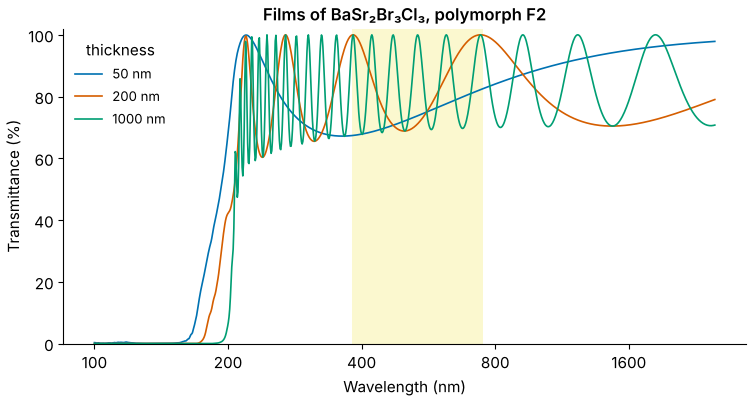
Ordering F2-1 (P21/m). The transmittance of free-standing films of fine grains, with their interference fringes, moved up by 0.73 eV to HSE06's gap. Yellow marks the visible range.

#### Refractive index

Under the gap the principal indices are the roots of the tensor's eigenvalues, and the birefringence is the greatest less the least. The lattice's part, which lowers the index in the infrared, is left out.

| Wavelength (nm) | Least | Middle | Greatest | Mean | Birefringence |
| --- | --- | --- | --- | --- | --- |
| 248 | 2.065 | 2.074 | 2.075 | 2.071 | 0.010 |
| 355 | 1.925 | 1.929 | 1.931 | 1.928 | 0.005 |
| 405 | 1.901 | 1.904 | 1.906 | 1.904 | 0.005 |
| 486 | 1.879 | 1.881 | 1.883 | 1.881 | 0.004 |
| 589 | 1.863 | 1.865 | 1.867 | 1.865 | 0.004 |
| 656 | 1.857 | 1.859 | 1.861 | 1.859 | 0.004 |
| 1064 | 1.842 | 1.844 | 1.846 | 1.844 | 0.004 |
| 1550 | 1.837 | 1.839 | 1.841 | 1.839 | 0.004 |
| 2500 | 1.834 | 1.836 | 1.838 | 1.836 | 0.004 |
| 5000 | 1.833 | 1.835 | 1.837 | 1.835 | 0.004 |

The Abbe number is (n₅₈₉ − 1)/(n₄₈₆ − n₆₅₆) = 0.8653/0.02180 = 40. Infrared phonons and excitons, which are missing, would both lower it.

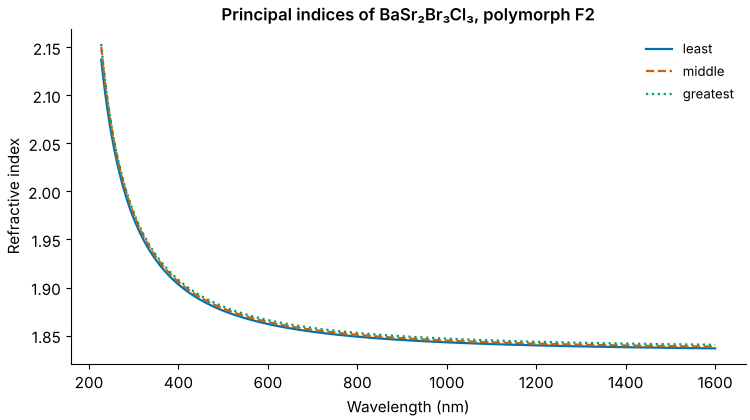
Ordering F2-1 (P21/m). The three principal refractive indices where the crystal doesn't absorb by direct transitions, moved up by 0.73 eV to HSE06's gap. The lattice's part is left out.

Up to 4.17 eV the mean permittivity fits Sellmeier's form n² = 1.6111 + 1.7544 λ²/(λ² − 0.02108), with λ in µm, and misses by 1.2e-04 as a root mean square. From it come the group index, n − λ dn/dλ, and the dispersion of the group velocity, λ³/(2πc²) d²n/dλ². The lattice's part, which turns the dispersion negative in the infrared, is left out.

| Wavelength (nm) | Index | Group index | Dispersion (fs²/mm) |
| --- | --- | --- | --- |
| 355 | 1.928 | 2.148 | 509 |
| 405 | 1.904 | 2.060 | 392 |
| 486 | 1.881 | 1.981 | 288 |
| 589 | 1.865 | 1.930 | 218 |
| 656 | 1.859 | 1.910 | 189 |
| 1064 | 1.844 | 1.862 | 106 |
| 1550 | 1.839 | 1.847 | 71 |
| 2500 | 1.836 | 1.839 | 43 |

#### Excitons

The band structure's run gave the edges' curvatures along x, y and z, as inverse masses in units of the free electron's: 0.252, 0.598, 2.079 for holes and 1.543, 1.837, 1.396 for electrons. Their means are 0.976 and 1.592, so the reduced mass is μ = 1/(0.976 + 1.592) = 0.389. With the electronic permittivity ε = 3.37, the hydrogen model binds an exciton by 13.606 eV × μ/ε² = 468 meV, at a radius of 0.529 Å × ε/μ = 4.6 Å. That radius is under 8 Å, the least at which the model is trusted here, so the number only says that the exciton is tightly bound.

#### Error bars

Each value was found again from the coarser mesh's spectrum, and with the gap raised by its own error bar. Its error bar is the root of the sum of the two changes' squares. That covers the sampling of the Brillouin zone alone. The last column has each value with r²SCAN+rVV10's own gap, and so shows how much it hangs on the functional. Neither covers excitons, local fields or the lattice's motion.

|  | Finer mesh | Coarser mesh | Gap raised by its error bar | ± | With no shift |
| --- | --- | --- | --- | --- | --- |
| Mean electronic permittivity after the shift | 3.365 | 3.374 | 3.365 | 0.009 | 3.547 |
| Least principal permittivity | 3.359 | 3.367 | 3.358 | 0.008 | 3.539 |
| Greatest principal permittivity | 3.372 | 3.381 | 3.372 | 0.009 | 3.555 |
| Mean index at 589 nm | 1.8653 | 1.8677 | 1.8651 | 0.0024 | 1.9226 |
| Birefringence at 589 nm without local fields | 0.0041 | 0.0044 | 0.0041 | 0.0003 | 0.0047 |
| Abbe number | 39.7 | 39.8 | 39.7 | 0.1 | 32.6 |
| Energy at which absorption first reaches 1 per µm (eV) | 6.071 | 6.141 | 6.073 | 0.070 | 5.354 |
| Absorption 0.5 eV above the least direct gap (1/µm) | 0.83 | 0.34 | 0.83 | 0.50 | 0.72 |
| Absorption 1 eV above the least direct gap (1/µm) | 6.01 | 6.27 | 6.01 | 0.26 | 5.31 |
| Reflectance at 589 nm (%) | 9.12 | 9.15 | 9.12 | 0.04 | 9.96 |

The error bar of HSE06's gaps is the 0.0016 eV between its two meshes, and covers the mesh alone.

### Means over the orderings

The weights are scaled to add to one: 0.716 and 0.284. The spread is the weighted standard deviation, and the error bar is the weighted mean of the orderings' own.

|  | F2-9 (P21/m) | F2-1 (P21/m) | Weighted mean | Spread |
| --- | --- | --- | --- | --- |
| Gap in r²SCAN+rVV10 (eV) | 4.99 | 4.82 | 4.94 | 0.08 |
| Least direct gap in r²SCAN+rVV10 (eV) | 4.99 | 4.82 | 4.94 | 0.08 |
| Gap in HSE06 (eV) | 5.71 | 5.55 | 5.67 ± 0.01 | 0.07 |
| Least direct gap after the shift (eV) | 5.71 | 5.55 | 5.67 ± 0.01 | 0.07 |
| Change of the gap by spin–orbit coupling (eV) | -0.13 | -0.12 | -0.13 | 0.00 |
| Gap in HSE06 with r²SCAN's spin–orbit change (eV) | 5.58 | 5.43 | 5.54 ± 0.01 | 0.07 |
| Mean electronic permittivity after the shift | 3.36 | 3.37 | 3.36 ± 0.01 | 0.00 |
| Most that the missing bands could add to it, by the sum rule | 0.07 | 0.07 | 0.07 | 0.00 |
| Least principal permittivity | 3.36 | 3.36 | 3.36 ± 0.01 | 0.00 |
| Greatest principal permittivity | 3.37 | 3.37 | 3.37 ± 0.01 | 0.00 |
| Mean permittivity with no shift | 3.54 | 3.55 | 3.54 | 0.00 |
| Mean index at 589 nm | 1.864 | 1.865 | 1.865 ± 0.002 | 0.000 |
| Birefringence at 589 nm without local fields | 0.003 | 0.004 | 0.004 ± 0.002 | 0.000 |
| Abbe number | 40 | 40 | 40 ± 1 | 0 |
| Energy at which absorption first reaches 1 per µm (eV) | 6.24 | 6.07 | 6.19 ± 0.05 | 0.08 |
| Absorption 0.5 eV above the least direct gap (1/µm) | 0.8 | 0.8 | 0.8 ± 0.2 | 0.0 |
| Absorption 1 eV above the least direct gap (1/µm) | 8.3 | 6.0 | 7.7 ± 1.3 | 1.0 |
| Exciton's radius in the hydrogen model (Å) | 4.1 | 4.6 | 4.2 | 0.2 |
| Reflectance at 589 nm (%) | 9.1 | 9.1 | 9.1 ± 0.1 | 0.0 |

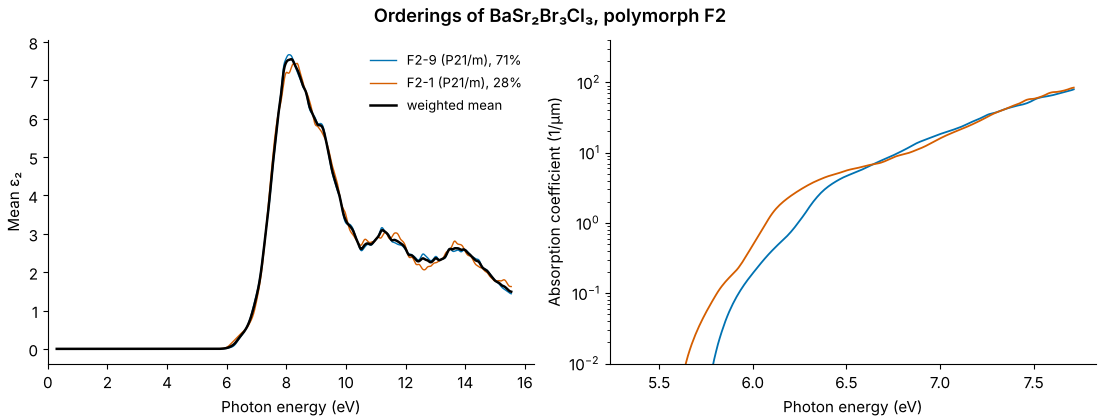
The mean ε₂ of each ordering, with the weight that it stands for at 300 K, and their weighted mean, smoothed by 0.05 eV (left), and each one's absorption near its edge (right). Any shift is each ordering's own.

### Limits

The shift rests on HSE06. Another hybrid can give another gap, which the error bars don't cover.

The exciton's radius is too small for the hydrogen model, so its binding is only a rough size.

Local fields differ between the axes, so they can change the birefringence by far more than its error bar here. A self-consistent response to a field includes them, and this spectrum doesn't.



Further known sources of error: the limited number of empty bands.

## Carrier masses

The bands are VASP's, in r²SCAN, with a Hubbard U where the polymorph has one.

### Carrier masses of BaSr2Br3Cl3 (F2)

The values are means over the orderings F2-1 (28%) and F2-9 (71%), by the shares that they stand for at 300 K. The other 1% of the polymorph is left out, and may differ. Each is treated as a perfect crystal, so the scattering by disorder among them is left out.

### Ordering F2-1

#### The bands

The cell, in Å, is the one relaxed in r²SCAN+rVV10, with 18 atoms. Tensors below are in its Cartesian frame, directions in square brackets are the nearest short multiples of its vectors, within 8°, and k-points are fractions of its reciprocal vectors.

```
    0.0000    -4.5776     0.0000
   -8.0166     0.0000     0.0004
    0.0924     0.0000   -13.8782
```

The density was found in r²SCAN without spin–orbit coupling, in VASP, with plane waves to 500 eV on a 6×3×2 mesh. rVV10, which serves the forces, is left out.

VASP printed these iterations, with the energy, its change and the residuals:

```
       N       E                     dE             d eps       ncg     rms          rms(c)
DAV:   1    -0.298928164017E+03   -0.29893E+03   -0.37848E+00  2952   0.815E+00    0.125E+01
DAV:   2    -0.298945929279E+03   -0.17765E-01   -0.27081E-01  5232   0.358E+00    0.680E+00
DAV:   3    -0.298935347027E+03    0.10582E-01   -0.95123E-02  3896   0.964E-01    0.596E-01
DAV:   4    -0.298935849616E+03   -0.50259E-03   -0.14147E-02  4160   0.455E-01    0.330E-01
DAV:   5    -0.298935565188E+03    0.28443E-03   -0.13288E-03  3964   0.148E-01    0.123E-01
DAV:   6    -0.298935561563E+03    0.36249E-05   -0.18989E-04  3416   0.604E-02    0.305E-02
DAV:   7    -0.298935560608E+03    0.95519E-06   -0.27070E-05  2396   0.393E-02
   1 F= -.29893556E+03 E0= -.29893556E+03  d E =-.341095E-24
```

Transport needs the bands' slopes within a few kT of each edge, which a uniform mesh smooths over where a valley is narrow. So the levels were found on a 10×6×4 mesh, and its spacing was then halved, up to three times, wherever a band bends sharply near an edge. That gave 123 distinct k-points, 84 of them on the uniform mesh. 20 valence and 6 conduction bands come within 1.2 eV of the edges, and BoltzTraP2 fitted each by a Fourier series that reaches 102 Å in real space. The density, the levels and the fit took 258 s on 60 CPUs (Intel Xeon).

These are the levels in eV that VASP returned at those k-points, beginning with the nearest to either edge. V1 is the highest valence level and C1 the lowest conduction level.

| k | V3 | V2 | V1 | C1 | C2 | C3 |
| --- | --- | --- | --- | --- | --- | --- |
| (0, 0, 0) | 1.3442 | 1.4685 | 1.4906 | 6.3703 | 6.8881 | 7.1805 |
| (0, 0.083, 0) | 1.3361 | 1.4395 | 1.4864 | 6.3950 | 6.9053 | 7.2064 |
| (0.05, 0, 0) | 1.3143 | 1.4576 | 1.4799 | 6.4030 | 6.9227 | 7.2057 |
| (0, 0.083, 0.125) | 1.3308 | 1.4223 | 1.4785 | 6.4116 | 6.8930 | 7.2079 |
| (0, 0.083, −0.125) | 1.3304 | 1.4226 | 1.4772 | 6.4113 | 6.8827 | 7.2268 |
| (0.05, 0.083, 0) | 1.2989 | 1.4397 | 1.4757 | 6.4276 | 6.9383 | 7.2310 |
| (0, 0.167, 0) | 1.3119 | 1.3665 | 1.4741 | 6.4666 | 6.9485 | 7.2757 |
| (0, 0, 0.125) | 1.3387 | 1.4654 | 1.4667 | 6.3871 | 6.8718 | 7.1927 |
| (0, 0.167, 0.125) | 1.3069 | 1.3545 | 1.4716 | 6.4817 | 6.9383 | 7.2606 |
| (0, 0.167, −0.125) | 1.3062 | 1.3486 | 1.4702 | 6.4823 | 6.9207 | 7.3024 |
| (0.05, 0.083, 0.125) | 1.2907 | 1.4299 | 1.4685 | 6.4441 | 6.9241 | 7.2331 |
| (0.05, 0.083, −0.125) | 1.2869 | 1.4318 | 1.4675 | 6.4437 | 6.9144 | 7.2529 |
| (0, 0.083, −0.25) | 1.3148 | 1.3606 | 1.4666 | 6.4584 | 6.8276 | 7.2613 |
| (0, 0.083, 0.25) | 1.3154 | 1.3671 | 1.4649 | 6.4586 | 6.8394 | 7.2353 |
| (0, 0.167, −0.25) | 1.2908 | 1.3213 | 1.4640 | 6.5270 | 6.8632 | 7.3291 |
| (0.05, 0, 0.125) | 1.3021 | 1.4555 | 1.4635 | 6.4196 | 6.9044 | 7.2189 |
| (0.05, 0.167, 0) | 1.2677 | 1.3963 | 1.4634 | 6.4988 | 6.9780 | 7.2986 |
| (0, 0.167, 0.25) | 1.2921 | 1.3373 | 1.4633 | 6.5249 | 6.8853 | 7.2722 |
| (0, 0, 0.25) | 1.3230 | 1.3941 | 1.4609 | 6.4352 | 6.8188 | 7.2266 |
| (0.05, 0.167, 0.125) | 1.2801 | 1.3869 | 1.4608 | 6.5139 | 6.9666 | 7.2845 |
| (0.05, 0.167, −0.125) | 1.2720 | 1.3877 | 1.4599 | 6.5143 | 6.9501 | 7.3271 |
| (0, 0.083, −0.375) | 1.2937 | 1.3260 | 1.4583 | 6.5283 | 6.7492 | 7.2949 |
| (0.05, 0.083, −0.25) | 1.2883 | 1.4005 | 1.4565 | 6.4903 | 6.8575 | 7.2884 |
| (0, 0.083, 0.375) | 1.2944 | 1.3342 | 1.4557 | 6.5276 | 6.7566 | 7.2772 |
| (0.05, 0.083, 0.25) | 1.2977 | 1.4009 | 1.4548 | 6.4908 | 6.8684 | 7.2617 |
| (0, 0.25, 0) | 1.2724 | 1.3075 | 1.4547 | 6.5771 | 7.0010 | 7.3568 |
| (0, 0, 0.375) | 1.3017 | 1.3219 | 1.4541 | 6.5061 | 6.7377 | 7.2660 |
| (0, 0.167, 0.5) | 1.2596 | 1.3418 | 1.4536 | 6.6404 | 6.7419 | 7.3459 |
| (0, 0.083, 0.5) | 1.2818 | 1.3370 | 1.4534 | 6.5807 | 6.6949 | 7.3097 |
| (0, 0.25, −0.125) | 1.2667 | 1.3051 | 1.4527 | 6.5927 | 6.9716 | 7.3729 |
| (0, 0, 0.5) | 1.2893 | 1.3322 | 1.4509 | 6.5598 | 6.6790 | 7.2874 |
| (0.05, 0, 0.25) | 1.2854 | 1.4215 | 1.4501 | 6.4673 | 6.8488 | 7.2536 |
| (0.1, 0, 0) | 1.2400 | 1.4257 | 1.4484 | 6.4995 | 7.0219 | 7.2794 |
| (0.05, 0.083, −0.375) | 1.3139 | 1.3586 | 1.4481 | 6.5596 | 6.7787 | 7.3222 |
| (0.1, 0, 0.125) | 1.2265 | 1.4238 | 1.4463 | 6.5157 | 6.9991 | 7.2950 |
| (0.2, 0, 0.5) | 1.2984 | 1.3244 | 1.4461 | 7.0361 | 7.1358 | 7.6568 |
| (0.05, 0.083, 0.375) | 1.3191 | 1.3610 | 1.4454 | 6.5593 | 6.7853 | 7.3036 |
| (0.1, 0.083, 0) | 1.2281 | 1.4244 | 1.4443 | 6.5238 | 7.0335 | 7.3031 |
| (0.05, 0.25, 0) | 1.2625 | 1.3452 | 1.4439 | 6.6088 | 7.0275 | 7.3778 |
| (0.05, 0, 0.375) | 1.3125 | 1.3727 | 1.4436 | 6.5377 | 6.7670 | 7.2927 |
| (0.05, 0.083, 0.5) | 1.3274 | 1.3353 | 1.4431 | 6.6119 | 6.7242 | 7.3359 |
| (0.05, 0.25, −0.125) | 1.2739 | 1.3370 | 1.4424 | 6.6241 | 6.9988 | 7.4015 |
| (0.1, 0.083, −0.125) | 1.2333 | 1.4233 | 1.4424 | 6.5392 | 7.0068 | 7.3284 |
| (0.05, 0, 0.5) | 1.3227 | 1.3460 | 1.4403 | 6.5911 | 6.7084 | 7.3134 |
| (0.1, 0, 0.25) | 1.2592 | 1.4187 | 1.4371 | 6.5622 | 6.9376 | 7.3317 |
| (0.1, 0.167, 0) | 1.2294 | 1.4130 | 1.4321 | 6.5941 | 7.0649 | 7.3654 |
| (0.2, 0.167, 0.5) | 1.3027 | 1.3093 | 1.4307 | 7.1150 | 7.1836 | 7.7053 |
| (0, 0.333, 0) | 1.2517 | 1.2929 | 1.4301 | 6.7131 | 7.0424 | 7.3413 |
| (0.1, 0.167, −0.25) | 1.2705 | 1.4017 | 1.4257 | 6.6515 | 6.9784 | 7.4330 |
| (0, 0.333, −0.25) | 1.2110 | 1.3081 | 1.4251 | 6.7661 | 6.9635 | 7.3362 |
| (0.1, 0.167, 0.25) | 1.2808 | 1.3963 | 1.4232 | 6.6512 | 6.9946 | 7.3718 |
| (0, 0.333, 0.25) | 1.2324 | 1.3133 | 1.4229 | 6.7430 | 7.0141 | 7.2906 |
| (0, 0.333, 0.5) | 1.2025 | 1.3202 | 1.4180 | 6.8213 | 6.9115 | 7.3149 |
| (0.1, 0.167, 0.5) | 1.3082 | 1.3696 | 1.4153 | 6.7633 | 6.8558 | 7.4527 |
| (0.1, 0, 0.5) | 1.2977 | 1.4080 | 1.4096 | 6.6838 | 6.7958 | 7.3891 |
| (0.15, 0.083, −0.125) | 1.2228 | 1.3798 | 1.4091 | 6.6937 | 7.1541 | 7.4459 |
| (0.15, 0, 0.125) | 1.2279 | 1.3733 | 1.4086 | 6.6708 | 7.1497 | 7.4140 |
| (0.2, 0.167, −0.25) | 1.2662 | 1.3151 | 1.4082 | 7.0058 | 7.3066 | 7.6818 |
| (0.2, 0, 0.25) | 1.2915 | 1.3049 | 1.4028 | 6.9210 | 7.2793 | 7.6042 |
| (0.3, 0.333, 0.5) | 1.2130 | 1.2581 | 1.4002 | 7.6767 | 7.7655 | 7.8334 |
| (0.15, 0, 0) | 1.2048 | 1.3750 | 1.3984 | 6.6552 | 7.1768 | 7.3961 |
| (0.2, 0.167, 0.25) | 1.2717 | 1.3144 | 1.3946 | 7.0082 | 7.3180 | 7.6239 |
| (0.15, 0.083, 0) | 1.2012 | 1.3862 | 1.3945 | 6.6791 | 7.1838 | 7.4168 |
| (0.3, 0.167, 0.5) | 1.1807 | 1.2493 | 1.3942 | 7.6075 | 7.6725 | 7.8500 |
| (0.3, 0.5, 0.5) | 1.2096 | 1.2958 | 1.3940 | 7.7199 | 7.7226 | 7.8956 |
| (0, 0.5, 0) | 1.2594 | 1.3019 | 1.3927 | 6.9694 | 6.9807 | 7.2912 |
| (0.2, 0.333, −0.25) | 1.2058 | 1.2908 | 1.3913 | 7.2212 | 7.3828 | 7.6880 |
| (0.3, 0, 0.5) | 1.1663 | 1.2487 | 1.3897 | 7.5288 | 7.6618 | 7.9110 |
| (0.1, 0.333, −0.25) | 1.2668 | 1.3199 | 1.3880 | 6.8841 | 7.0718 | 7.4435 |
| (0.1, 0.333, 0) | 1.2459 | 1.3388 | 1.3877 | 6.8345 | 7.1417 | 7.4418 |
| (0.3, 0.333, −0.25) | 1.1991 | 1.2483 | 1.3874 | 7.6949 | 7.7786 | 7.8528 |
| (0.2, 0.333, 0.5) | 1.2489 | 1.2891 | 1.3849 | 7.2847 | 7.3128 | 7.7092 |
| (0.4, 0.5, 0.5) | 1.1739 | 1.3042 | 1.3835 | 7.8932 | 7.9032 | 8.3016 |
| (0.1, 0.333, 0.5) | 1.2769 | 1.2936 | 1.3825 | 6.9408 | 7.0159 | 7.4275 |
| (0.1, 0.333, 0.25) | 1.2555 | 1.3244 | 1.3822 | 6.8640 | 7.1123 | 7.3947 |
| (0.2, 0.333, 0) | 1.1806 | 1.2782 | 1.3809 | 7.1799 | 7.4389 | 7.6737 |
| (0.3, 0.5, 0.25) | 1.2159 | 1.2830 | 1.3802 | 7.7610 | 7.7642 | 7.9034 |
| (0, 0.5, 0.25) | 1.2749 | 1.2948 | 1.3777 | 6.9389 | 7.0145 | 7.2893 |
| (0.2, 0.333, 0.25) | 1.2169 | 1.2784 | 1.3722 | 7.2073 | 7.4037 | 7.6542 |
| (0.4, 0.5, 0.25) | 1.1903 | 1.2892 | 1.3710 | 7.8908 | 7.9627 | 8.1860 |
| (0.3, 0.167, −0.25) | 1.1805 | 1.2284 | 1.3704 | 7.5317 | 7.7211 | 7.8715 |
| (0.3, 0.333, 0.25) | 1.2307 | 1.2525 | 1.3702 | 7.6768 | 7.7933 | 7.8688 |
| (0.3, 0, 0.25) | 1.1690 | 1.2045 | 1.3667 | 7.4412 | 7.7603 | 7.8610 |
| (0.2, 0.167, 0) | 1.2101 | 1.3195 | 1.3663 | 6.9546 | 7.3937 | 7.6022 |
| (0.3, 0.5, 0) | 1.1821 | 1.2741 | 1.3654 | 7.8139 | 7.8345 | 7.9149 |
| (0.3, 0.167, 0.25) | 1.1828 | 1.2345 | 1.3610 | 7.5212 | 7.7924 | 7.8663 |
| (0.4, 0.333, 0.5) | 1.1588 | 1.2660 | 1.3588 | 7.8640 | 7.9061 | 8.1998 |
| (0, 0.5, 0.5) | 1.2865 | 1.2943 | 1.3571 | 6.9188 | 7.0397 | 7.3139 |
| (0.4, 0.5, 0) | 1.1959 | 1.2695 | 1.3550 | 7.9191 | 8.0396 | 8.1035 |
| (0.3, 0.333, 0) | 1.2069 | 1.2288 | 1.3548 | 7.6841 | 7.8622 | 7.8892 |
| (0.4, 0.333, −0.25) | 1.1713 | 1.2464 | 1.3486 | 7.8703 | 7.9733 | 8.0759 |
| (0.1, 0.5, 0) | 1.2510 | 1.2696 | 1.3483 | 7.0765 | 7.0866 | 7.3932 |
| (0.4, 0.333, 0.25) | 1.1849 | 1.2672 | 1.3448 | 7.8761 | 7.9488 | 8.1170 |
| (0.1, 0.5, 0.25) | 1.2556 | 1.2610 | 1.3402 | 7.0513 | 7.1173 | 7.3880 |
| (0.2, 0, 0) | 1.2490 | 1.3096 | 1.3349 | 6.8632 | 7.3798 | 7.5444 |
| (0.5, 0.5, 0.5) | 1.1187 | 1.3349 | 1.3349 | 8.0727 | 8.0728 | 8.2201 |
| (0.2, 0.5, 0.5) | 1.2464 | 1.2480 | 1.3321 | 7.3616 | 7.4310 | 7.6171 |
| (0.4, 0.333, 0) | 1.1917 | 1.2513 | 1.3303 | 7.9252 | 7.9768 | 8.0417 |
| (0.1, 0.5, 0.5) | 1.2524 | 1.2664 | 1.3280 | 7.0338 | 7.1405 | 7.4277 |
| (0.2, 0.5, 0.25) | 1.2375 | 1.2554 | 1.3261 | 7.3705 | 7.4165 | 7.6126 |
| (0.5, 0.5, 0.25) | 1.1312 | 1.3241 | 1.3241 | 8.0464 | 8.0465 | 8.1968 |
| (0.2, 0.5, 0) | 1.2257 | 1.2605 | 1.3224 | 7.3839 | 7.3942 | 7.6421 |
| (0.4, 0.167, −0.25) | 1.1492 | 1.2031 | 1.3159 | 7.8134 | 7.9192 | 8.0052 |
| (0.4, 0.167, 0.25) | 1.1511 | 1.2199 | 1.3152 | 7.8191 | 7.9213 | 8.0421 |
| (0.3, 0, 0) | 1.1704 | 1.2601 | 1.3132 | 7.3922 | 7.8080 | 7.8512 |
| (0.3, 0.167, 0) | 1.2144 | 1.2440 | 1.3115 | 7.4832 | 7.8068 | 7.8628 |
| (0.4, 0.167, 0.5) | 1.1481 | 1.1727 | 1.3113 | 7.8323 | 7.8549 | 8.0476 |
| (0.5, 0.5, 0) | 1.1616 | 1.3111 | 1.3111 | 8.0222 | 8.0222 | 8.1767 |
| (0.4, 0, 0.25) | 1.1193 | 1.2135 | 1.3107 | 7.7518 | 7.8999 | 8.0111 |
| (0.4, 0, 0) | 1.1217 | 1.2685 | 1.3101 | 7.7421 | 7.9627 | 8.0008 |
| (0.4, 0.167, 0) | 1.1557 | 1.2594 | 1.3074 | 7.8215 | 7.9777 | 7.9952 |
| (0.5, 0.333, 0.5) | 1.1254 | 1.3002 | 1.3002 | 8.0352 | 8.0352 | 8.1139 |
| (0.5, 0.333, 0.25) | 1.1421 | 1.3000 | 1.3000 | 8.0267 | 8.0267 | 8.1100 |
| (0.5, 0.333, 0) | 1.1578 | 1.2919 | 1.2919 | 8.0180 | 8.0180 | 8.0966 |
| (0.5, 0.333, −0.25) | 1.1438 | 1.2912 | 1.2912 | 8.0269 | 8.0269 | 8.0996 |
| (0.4, 0, 0.5) | 1.1301 | 1.1505 | 1.2910 | 7.7740 | 7.8409 | 8.0147 |
| (0.5, 0, 0) | 1.1323 | 1.2834 | 1.2834 | 7.8421 | 7.8421 | 8.0435 |
| (0.5, 0.167, 0) | 1.1434 | 1.2795 | 1.2795 | 7.9186 | 7.9186 | 8.0382 |
| (0.5, 0.167, 0.25) | 1.1417 | 1.2622 | 1.2622 | 7.9045 | 7.9045 | 8.0278 |
| (0.5, 0.167, −0.25) | 1.1354 | 1.2535 | 1.2535 | 7.9113 | 7.9113 | 8.0255 |
| (0.5, 0, 0.25) | 1.1207 | 1.2533 | 1.2533 | 7.8268 | 7.8268 | 8.0204 |
| (0.5, 0.167, 0.5) | 1.1372 | 1.2287 | 1.2287 | 7.8980 | 7.8980 | 8.0150 |
| (0.5, 0, 0.5) | 1.1114 | 1.2037 | 1.2037 | 7.8125 | 7.8125 | 7.9993 |

BoltzTraP2 returned 1.4906 eV for the valence band's top and 6.3703 eV for the conduction band's bottom. Their difference is a gap of 4.880 eV, against 4.822 eV in the run that relaxed the cell, which had rVV10 and other settings. A semilocal gap is too narrow, and a hybrid functional widens it by mixing in exact exchange. In separate runs in our DFT code, the dielectric-dependent hybrid of r²SCAN made this state's gap 2.045 eV wider than r²SCAN did, so for transport the two sides were moved that much further apart. That matters only for carriers that heat excites across it, and leaves the masses as they are.

A series can swing between its points, so 24 further k-points beside the edges were calculated and kept out of the fit:

| k | V1 calculated | V1 fitted | C1 calculated | C1 fitted |
| --- | --- | --- | --- | --- |
| (0.003, −0.012, −0.011) | 1.4904 | 1.4901 | 6.3710 | 6.3710 |
| (−0.016, −0.009, 0.028) | 1.4882 | 1.4874 | 6.3746 | 6.3747 |
| (−0.01, 0.032, −0.071) | 1.4826 | 1.4802 | 6.3805 | 6.3805 |
| (−0.041, 0.059, 0.057) | 1.4792 | 1.4783 | 6.4081 | 6.4080 |
| (0.003, −0.012, 0.239) | 1.4619 | 1.4613 | 6.4305 | 6.4308 |
| (−0.016, −0.009, 0.278) | 1.4585 | 1.4588 | 6.4531 | 6.4524 |
| (−0.01, 0.032, 0.179) | 1.4667 | 1.4637 | 6.4093 | 6.4098 |
| (−0.041, 0.059, 0.307) | 1.4519 | 1.4519 | 6.4983 | 6.4966 |
| (0.003, 0.155, −0.011) | 1.4762 | 1.4763 | 6.4540 | 6.4539 |
| (−0.016, 0.158, 0.028) | 1.4748 | 1.4750 | 6.4611 | 6.4610 |
| (−0.01, 0.199, −0.071) | 1.4658 | 1.4655 | 6.5112 | 6.5119 |
| (−0.041, 0.226, 0.057) | 1.4537 | 1.4536 | 6.5650 | 6.5647 |
| (0.003, 0.155, 0.239) | 1.4651 | 1.4653 | 6.5085 | 6.5082 |
| (−0.016, 0.158, 0.278) | 1.4609 | 1.4608 | 6.5326 | 6.5338 |
| (−0.01, 0.199, 0.179) | 1.4628 | 1.4625 | 6.5348 | 6.5334 |
| (−0.041, 0.226, 0.307) | 1.4444 | 1.4424 | 6.6383 | 6.6435 |
| (0.003, 0.155, −0.261) | 1.4645 | 1.4647 | 6.5198 | 6.5199 |
| (−0.016, 0.158, −0.222) | 1.4654 | 1.4655 | 6.5085 | 6.5081 |
| (−0.01, 0.199, −0.321) | 1.4562 | 1.4559 | 6.5995 | 6.6047 |
| (−0.041, 0.226, −0.193) | 1.4498 | 1.4491 | 6.5979 | 6.5988 |
| (0.103, −0.012, −0.011) | 1.4459 | 1.4460 | 6.5075 | 6.5076 |
| (0.084, −0.009, 0.028) | 1.4600 | 1.4598 | 6.4636 | 6.4635 |
| (0.09, 0.032, −0.071) | 1.4540 | 1.4538 | 6.4847 | 6.4847 |
| (0.059, 0.059, 0.057) | 1.4717 | 1.4713 | 6.4317 | 6.4315 |

Over all the bands, weighted by how near each level is to its edge, the root mean square miss is 2.8 meV. The series doesn't overshoot the calculated edges.

#### Valleys and band edges

A valley is a minimum of a band's distance from the gap. Minima with a barrier of under 15 meV between them count as one valley, which is placed at a point of symmetry if it holds one, and its depth is that of its lowest point. These lie within 0.3 eV of their edge. Copies are those that symmetry makes, less any that are joined in that way, and more copies or bands hold more carriers at the same energy.

| Carriers | k | Depth (eV) | Copies | Bands |
| --- | --- | --- | --- | --- |
| holes | (0, 0, 0) | 0.000 | 1 | 1 |
| holes | (0, 0, 0) | 0.020 | 1 | 1 |
| holes | (−0.202, 0, 0.5) | 0.044 | 2 | 1 |
| holes | (0, 0, 0) | 0.146 | 1 | 1 |
| holes | (0.5, 0.5, 0.5) | 0.156 | 1 | 1 |
| holes | (0.107, 0, 0.5) | 0.193 | 2 | 1 |
| holes | (0, 0.5, 0.5) | 0.204 | 1 | 1 |
| holes | (0, 0, 0) | 0.280 | 1 | 1 |
| electrons | (0, 0, 0) | 0.000 | 1 | 1 |

The highest valence band is 0.29 eV wide among the calculated points, and the lowest conduction band 1.70 eV.

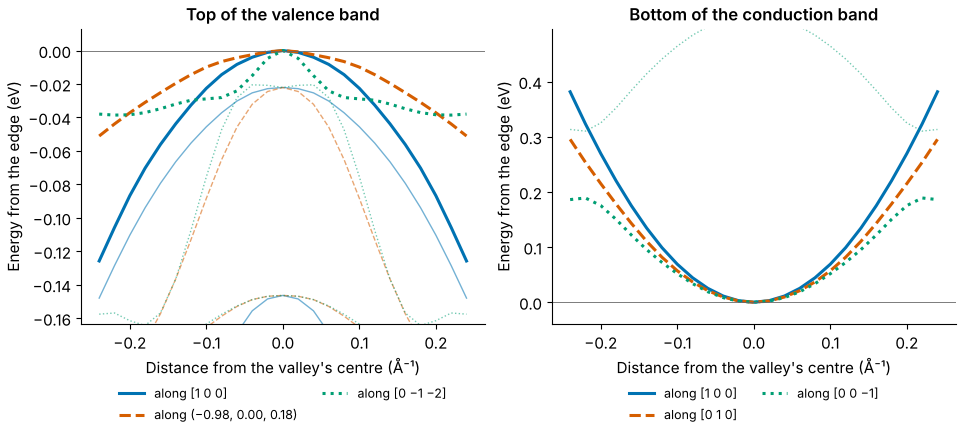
The interpolated bands of ordering F2-1 of BaSr2Br3Cl3 (F2) near each edge, in r²SCAN, along the three principal axes of that side's conductivity. Thick lines are the band at the edge, and thin ones any of the next three that come into view. The two panels have their own scales.

The band at the holes' edge, in eV from that edge, through k = (0, 0, 0):

| Distance (Å⁻¹) | Along [1 0 0] | Along (−0.98, 0.00, 0.18) | Along [0 −1 −2] |
| --- | --- | --- | --- |
| −0.24 | −0.1258 | −0.0511 | −0.0380 |
| −0.22 | −0.1058 | −0.0439 | −0.0386 |
| −0.20 | −0.0868 | −0.0372 | −0.0384 |
| −0.18 | −0.0703 | −0.0310 | −0.0371 |
| −0.16 | −0.0562 | −0.0252 | −0.0348 |
| −0.14 | −0.0438 | −0.0196 | −0.0320 |
| −0.12 | −0.0326 | −0.0144 | −0.0297 |
| −0.10 | −0.0226 | −0.0099 | −0.0289 |
| −0.08 | −0.0144 | −0.0066 | −0.0281 |
| −0.06 | −0.0083 | −0.0043 | −0.0241 |
| −0.04 | −0.0040 | −0.0025 | −0.0150 |
| −0.02 | −0.0011 | −0.0008 | −0.0047 |
| 0.00 | 0.0000 | 0.0000 | 0.0000 |
| 0.02 | −0.0011 | −0.0008 | −0.0047 |
| 0.04 | −0.0040 | −0.0025 | −0.0150 |
| 0.06 | −0.0083 | −0.0043 | −0.0241 |
| 0.08 | −0.0144 | −0.0066 | −0.0281 |
| 0.10 | −0.0226 | −0.0099 | −0.0289 |
| 0.12 | −0.0326 | −0.0144 | −0.0297 |
| 0.14 | −0.0438 | −0.0196 | −0.0320 |
| 0.16 | −0.0562 | −0.0252 | −0.0348 |
| 0.18 | −0.0703 | −0.0310 | −0.0371 |
| 0.20 | −0.0868 | −0.0372 | −0.0384 |
| 0.22 | −0.1058 | −0.0439 | −0.0386 |
| 0.24 | −0.1258 | −0.0511 | −0.0380 |

Its rise is its mean move away from the gap at ±0.04 Å⁻¹, and a parabola has m/mₑ = 3.81 eV Å² × k² over that rise. These masses are the fitted series' at this one point, and the next section's average over all the warm carriers. A rise that is smaller than the fit's miss of 2.8 meV gives only a rough one.

| Along | Rise (meV) | Mass (mₑ) |
| --- | --- | --- |
| [1 0 0] | 4.00 | 1.5 |
| (−0.98, 0.00, 0.18) | 2.50 | 2.4 |
| [0 −1 −2] | 15.00 | 0.41 |

The band at the electrons' edge, in eV from that edge, through k = (0, 0, 0):

| Distance (Å⁻¹) | Along [1 0 0] | Along [0 1 0] | Along [0 0 −1] |
| --- | --- | --- | --- |
| −0.24 | 0.3814 | 0.2952 | 0.1860 |
| −0.22 | 0.3232 | 0.2536 | 0.1889 |
| −0.20 | 0.2695 | 0.2150 | 0.1752 |
| −0.18 | 0.2201 | 0.1781 | 0.1502 |
| −0.16 | 0.1749 | 0.1429 | 0.1218 |
| −0.14 | 0.1344 | 0.1104 | 0.0953 |
| −0.12 | 0.0989 | 0.0815 | 0.0721 |
| −0.10 | 0.0689 | 0.0570 | 0.0517 |
| −0.08 | 0.0443 | 0.0368 | 0.0337 |
| −0.06 | 0.0251 | 0.0209 | 0.0189 |
| −0.04 | 0.0112 | 0.0094 | 0.0083 |
| −0.02 | 0.0028 | 0.0024 | 0.0020 |
| 0.00 | 0.0000 | 0.0000 | 0.0000 |
| 0.02 | 0.0028 | 0.0024 | 0.0020 |
| 0.04 | 0.0112 | 0.0094 | 0.0083 |
| 0.06 | 0.0251 | 0.0209 | 0.0189 |
| 0.08 | 0.0443 | 0.0368 | 0.0337 |
| 0.10 | 0.0689 | 0.0570 | 0.0517 |
| 0.12 | 0.0989 | 0.0815 | 0.0721 |
| 0.14 | 0.1344 | 0.1104 | 0.0953 |
| 0.16 | 0.1749 | 0.1429 | 0.1218 |
| 0.18 | 0.2201 | 0.1781 | 0.1502 |
| 0.20 | 0.2695 | 0.2150 | 0.1752 |
| 0.22 | 0.3232 | 0.2536 | 0.1889 |
| 0.24 | 0.3814 | 0.2952 | 0.1860 |

Its rises and masses are found in the same way.

| Along | Rise (meV) | Mass (mₑ) |
| --- | --- | --- |
| [1 0 0] | 11.20 | 0.54 |
| [0 1 0] | 9.40 | 0.65 |
| [0 0 −1] | 8.30 | 0.73 |

#### Effective masses

The mass that counts for conduction averages over every valley and band that the carriers occupy. With one time τ between collisions, σ = ne²τ/m, so the calculated σ/τ and n give the tensor 1/m without any knowledge of τ.

For holes at 300 K, BoltzTraP2 returned these densities and conductivities, with σ/τ in 10¹⁶ S/(m s):

| Fermi level into the band (eV) | Holes per cm³ | xx | xy | xz | yy | yz | zz |
| --- | --- | --- | --- | --- | --- | --- | --- |
| −0.250 | 1.18×10¹⁶ | 0.0092 | 0.0000 | −0.0004 | 0.0139 | 0.0000 | 0.0072 |
| −0.230 | 2.55×10¹⁶ | 0.0199 | 0.0000 | −0.0008 | 0.0301 | 0.0000 | 0.0156 |
| −0.210 | 5.54×10¹⁶ | 0.0431 | 0.0000 | −0.0018 | 0.0653 | 0.0000 | 0.0338 |
| −0.190 | 1.20×10¹⁷ | 0.0935 | 0.0000 | −0.0038 | 0.1416 | 0.0000 | 0.0733 |
| −0.170 | 2.60×10¹⁷ | 0.2027 | 0.0000 | −0.0083 | 0.3070 | 0.0000 | 0.1589 |
| −0.150 | 5.64×10¹⁷ | 0.4391 | 0.0000 | −0.0180 | 0.6651 | 0.0000 | 0.3443 |
| −0.130 | 1.22×10¹⁸ | 0.9511 | 0.0000 | −0.0390 | 1.4405 | 0.0000 | 0.7453 |
| −0.110 | 2.64×10¹⁸ | 2.0576 | 0.0000 | −0.0843 | 3.1160 | 0.0000 | 1.6111 |
| −0.090 | 5.71×10¹⁸ | 4.4417 | 0.0000 | −0.1820 | 6.7249 | 0.0000 | 3.4712 |
| −0.070 | 1.23×10¹⁹ | 9.5432 | 0.0000 | −0.3914 | 14.4411 | 0.0000 | 7.4284 |
| −0.050 | 2.62×10¹⁹ | 20.3051 | 0.0000 | −0.8345 | 30.6929 | 0.0000 | 15.6814 |
| −0.030 | 5.50×10¹⁹ | 42.3756 | 0.0000 | −1.7525 | 63.9174 | 0.0000 | 32.2632 |

Between those rows, the 1.0×10¹⁷ holes per cm³ of a net doping of 10¹⁷ have this σ/τ, in the same unit:

```
    0.077928     0.000000    -0.003192
    0.000000     0.118029     0.000000
   -0.003192     0.000000     0.061105
```

Dividing by ne²/mₑ = 0.2818, also in that unit, gives 1/m in 1/mₑ:

```
    0.27654     0.00000    -0.01133
    0.00000     0.41885     0.00000
   -0.01133     0.00000     0.21684
```

Its principal masses are 2.4 along [−1 0 0], 3.6 along (0.98, 0.00, −0.18) and 4.7 along [0 −1 −2]. The conductivity mass of grains side by side is their harmonic mean, 3.29 mₑ. The Fermi level lies 0.195 eV from the edge, inside the gap, where one parabolic band of free electrons would hold 1.34×10¹⁶ per cm³. The density-of-states mass is therefore (1.00×10¹⁷/1.34×10¹⁶)^(2/3) = 3.81 mₑ.

With four different tenths of the k-points left out of the fit, though never the two at the edges, the conductivity mass is 3.402, 3.282, 3.320 and 3.313. Its largest change, 0.11 mₑ, is taken as the error from the sampling.

For electrons at 300 K, BoltzTraP2 returned these densities and conductivities, with σ/τ in 10¹⁶ S/(m s):

| Fermi level into the band (eV) | Electrons per cm³ | xx | xy | xz | yy | yz | zz |
| --- | --- | --- | --- | --- | --- | --- | --- |
| −0.180 | 1.24×10¹⁶ | 0.0514 | 0.0000 | −0.0002 | 0.0629 | 0.0000 | 0.0452 |
| −0.160 | 2.69×10¹⁶ | 0.1113 | 0.0000 | −0.0005 | 0.1363 | 0.0000 | 0.0979 |
| −0.140 | 5.82×10¹⁶ | 0.2411 | 0.0000 | −0.0011 | 0.2952 | 0.0000 | 0.2120 |
| −0.120 | 1.26×10¹⁷ | 0.5216 | 0.0000 | −0.0024 | 0.6387 | 0.0000 | 0.4586 |
| −0.100 | 2.72×10¹⁷ | 1.1263 | 0.0000 | −0.0052 | 1.3790 | 0.0000 | 0.9901 |
| −0.080 | 5.85×10¹⁷ | 2.4208 | 0.0000 | −0.0112 | 2.9643 | 0.0000 | 2.1275 |
| −0.060 | 1.25×10¹⁸ | 5.1547 | 0.0000 | −0.0239 | 6.3131 | 0.0000 | 4.5275 |
| −0.040 | 2.61×10¹⁸ | 10.7719 | 0.0000 | −0.0503 | 13.1983 | 0.0000 | 9.4506 |
| −0.020 | 5.27×10¹⁸ | 21.7452 | 0.0000 | −0.1034 | 26.6652 | 0.0000 | 19.0346 |
| 0.000 | 1.01×10¹⁹ | 41.5054 | 0.0000 | −0.2045 | 50.9739 | 0.0000 | 36.1790 |
| +0.020 | 1.79×10¹⁹ | 73.4424 | 0.0000 | −0.3888 | 90.4273 | 0.0000 | 63.5709 |
| +0.040 | 2.93×10¹⁹ | 119.4720 | 0.0000 | −0.7152 | 147.6680 | 0.0000 | 102.3760 |
| +0.060 | 4.43×10¹⁹ | 179.5920 | 0.0000 | −1.2744 | 223.1320 | 0.0000 | 151.9520 |
| +0.080 | 6.29×10¹⁹ | 252.5840 | 0.0000 | −2.1650 | 315.8680 | 0.0000 | 210.5870 |
| +0.100 | 8.47×10¹⁹ | 336.8460 | 0.0000 | −3.4513 | 424.4950 | 0.0000 | 275.9790 |

Between those rows, the 1.0×10¹⁷ electrons per cm³ of a net doping of 10¹⁷ have this σ/τ, in the same unit:

```
    0.4139     0.0000    -0.0019
    0.0000     0.5068     0.0000
   -0.0019     0.0000     0.3639
```

Dividing by ne²/mₑ = 0.2818, also in that unit, gives 1/m in 1/mₑ:

```
    1.469     0.000    -0.007
    0.000     1.798     0.000
   -0.007     0.000     1.291
```

Its principal masses are 0.56 along [−1 0 0], 0.68 along [0 −1 0] and 0.77 along [0 0 −1]. The conductivity mass of grains side by side is their harmonic mean, 0.658 mₑ. The Fermi level lies 0.126 eV from the edge, inside the gap, where one parabolic band of free electrons would hold 1.91×10¹⁷ per cm³. The density-of-states mass is therefore (1.00×10¹⁷/1.91×10¹⁷)^(2/3) = 0.649 mₑ.

With four different tenths of the k-points left out of the fit, though never the two at the edges, the conductivity mass is 0.6576, 0.6571, 0.6578 and 0.6579. Its largest change, 0.0010 mₑ, is taken as the error from the sampling. BoltzTraP2's four fits and sums, for both carriers, took 17 s on 4 CPUs (AMD EPYC).

Hotter carriers reach further from the edge, where a band is no longer a parabola and other valleys begin:

| Carriers | T (K) | Lightest | Middle | Heaviest | Conductivity mass | Density-of-states mass |
| --- | --- | --- | --- | --- | --- | --- |
| holes | 300 | 2.39 | 3.59 | 4.66 | 3.29 | 3.81 |
| holes | 600 | 3.47 | 5.41 | 7.57 | 4.96 | 4.90 |
| holes | 900 | 4.78 | 7.75 | 10.3 | 6.89 | 5.40 |
| electrons | 300 | 0.556 | 0.681 | 0.774 | 0.658 | 0.649 |
| electrons | 600 | 0.564 | 0.713 | 0.898 | 0.699 | 0.665 |
| electrons | 900 | 0.574 | 0.760 | 1.08 | 0.753 | 0.681 |

#### The undoped crystal

A band holds carriers as N = 2(m kT/2πħ²)^(3/2) levels at its edge would, with m the density-of-states mass above. Heat then excites nᵢ = √(N_c N_v) exp(−E_g/2kT) of each kind. The gap is 4.880 + 2.045 = 6.925 eV, with the correction from the dielectric-dependent hybrid of r²SCAN, and is kept at its value for atoms at rest. Hybrids differ in how much exact exchange they mix in, and so in the gap. In the calculation of this polymorph's optics, HSE06 widens it by 5.669 − 4.942 = 0.727 eV. That would multiply nᵢ at 300 K by exp((2.045 − 0.727) eV/2kT), which is about 1.2×10¹¹, and shows how uncertain nᵢ is.

| T (K) | N_c (per cm³) | N_v (per cm³) | E_g/2kT | nᵢ (per cm³) | Fermi level above the valence top (eV) |
| --- | --- | --- | --- | --- | --- |
| 300 | 1.31×10¹⁹ | 1.87×10²⁰ | 133.93 | 3.38×10⁻³⁹ | 3.497 |
| 600 | 3.85×10¹⁹ | 7.69×10²⁰ | 66.96 | 1.42×10⁻⁹ | 3.540 |
| 900 | 7.33×10¹⁹ | 1.64×10²¹ | 44.64 | 14.2 | 3.583 |

#### The Hall effect

With one kind of carrier alone, a Hall measurement gives n/r in place of the carriers' density n. With one time between collisions, the factor r is 1 for a single parabolic band, and departs from it where bands are warped or where light and heavy carriers conduct together. The sums were taken on a mesh of 105×63×35. For each carrier, S is the sum of v²(−∂f/∂E) along an axis, in 1/mₑ, and A is that of the slopes times the band's curvature in the plane of two axes, in 1/mₑ². For a field along axis 3, r₃ = A₁₂/(S₁S₂), and likewise for the others. None is given where the carriers would have to move along an axis with a mass over 3, since they would hop. A time that changes with energy would raise r. The fit and these sums took 10 s on 16 CPUs (AMD EPYC).

For electrons, axes 1, 2 and 3 lie along [1 0 0], [0 −1 0] and [0 0 −1].

| T (K) | Per cm³ | S₁ | S₂ | S₃ | A₂₃ | A₁₃ | A₁₂ | r₁ | r₂ | r₃ |
| --- | --- | --- | --- | --- | --- | --- | --- | --- | --- | --- |
| 300 | 10¹⁷ | 1.799 | 1.470 | 1.292 | 1.902 | 2.324 | 2.644 | 1.00 | 1.00 | 1.00 |
| 300 | 10¹⁹ | 1.795 | 1.462 | 1.274 | 1.866 | 2.288 | 2.624 | 1.00 | 1.00 | 1.00 |
| 300 | 10²⁰ | 1.775 | 1.402 | 1.132 | 1.591 | 2.007 | 2.490 | 1.00 | 1.00 | 1.00 |
| 600 | 10¹⁷ | 1.774 | 1.402 | 1.114 | 1.585 | 1.979 | 2.490 | 1.01 | 1.00 | 1.00 |
| 600 | 10¹⁹ | 1.771 | 1.396 | 1.099 | 1.557 | 1.949 | 2.476 | 1.02 | 1.00 | 1.00 |
| 600 | 10²⁰ | 1.752 | 1.344 | 0.9536 | 1.309 | 1.671 | 2.359 | 1.02 | 1.00 | 1.00 |
| 900 | 10¹⁷ | 1.743 | 1.316 | 0.9264 | 1.275 | 1.621 | 2.305 | 1.05 | 1.00 | 1.00 |
| 900 | 10¹⁹ | 1.741 | 1.311 | 0.9136 | 1.254 | 1.597 | 2.293 | 1.05 | 1.00 | 1.00 |
| 900 | 10²⁰ | 1.723 | 1.261 | 0.8013 | 1.070 | 1.383 | 2.185 | 1.06 | 1.00 | 1.01 |

### Ordering F2-9

#### The bands

The cell, in Å, is the one relaxed in r²SCAN+rVV10, with 18 atoms. Tensors below are in its Cartesian frame, directions in square brackets are the nearest short multiples of its vectors, within 8°, and k-points are fractions of its reciprocal vectors.

```
    0.0000    -4.6572     0.0000
   -7.9405     0.0000    -0.0033
    0.0787     0.0000   -13.7919
```

The density was found in r²SCAN without spin–orbit coupling, in VASP, with plane waves to 500 eV on a 6×4×2 mesh. rVV10, which serves the forces, is left out.

VASP printed these iterations, with the energy, its change and the residuals:

```
       N       E                     dE             d eps       ncg     rms          rms(c)
DAV:   1    -0.298874395943E+03   -0.29887E+03   -0.37598E+00  4740   0.814E+00    0.126E+01
DAV:   2    -0.298898354477E+03   -0.23959E-01   -0.37879E-01  7700   0.328E+00    0.710E+00
DAV:   3    -0.298881816296E+03    0.16538E-01   -0.79165E-02  5920   0.118E+00    0.426E-01
DAV:   4    -0.298884275713E+03   -0.24594E-02   -0.32993E-02  6880   0.610E-01    0.422E-01
DAV:   5    -0.298883658090E+03    0.61762E-03   -0.11367E-03  6275   0.126E-01    0.237E-01
DAV:   6    -0.298883285561E+03    0.37253E-03   -0.13077E-03  6545   0.110E-01    0.406E-02
DAV:   7    -0.298883283264E+03    0.22968E-05   -0.15805E-04  5710   0.465E-02    0.274E-02
DAV:   8    -0.298883275309E+03    0.79547E-05   -0.23548E-05  4070   0.416E-02    0.132E-02
DAV:   9    -0.298883275445E+03   -0.13601E-06   -0.34793E-05  3985   0.404E-02
   1 F= -.29888328E+03 E0= -.29888328E+03  d E =-.803172E-28
```

Transport needs the bands' slopes within a few kT of each edge, which a uniform mesh smooths over where a valley is narrow. So the levels were found on a 10×6×4 mesh, and its spacing was then halved, up to three times, wherever a band bends sharply near an edge. That gave 123 distinct k-points, 84 of them on the uniform mesh. 18 valence and 6 conduction bands come within 1.2 eV of the edges, and BoltzTraP2 fitted each by a Fourier series that reaches 102 Å in real space. The density, the levels and the fit took 327 s on 60 CPUs (Intel Xeon).

These are the levels in eV that VASP returned at those k-points, beginning with the nearest to either edge. V1 is the highest valence level and C1 the lowest conduction level.

| k | V3 | V2 | V1 | C1 | C2 | C3 |
| --- | --- | --- | --- | --- | --- | --- |
| (0, 0, 0) | 1.3742 | 1.4392 | 1.4535 | 6.4982 | 7.0668 | 7.1790 |
| (0, 0, 0.125) | 1.3670 | 1.4143 | 1.4520 | 6.5137 | 7.0620 | 7.1842 |
| (0, 0, 0.25) | 1.3460 | 1.3466 | 1.4480 | 6.5565 | 7.0264 | 7.2118 |
| (0, 0.083, 0.25) | 1.3245 | 1.3375 | 1.4451 | 6.5794 | 7.0516 | 7.2500 |
| (0.05, 0, 0) | 1.3431 | 1.4297 | 1.4448 | 6.5275 | 7.1039 | 7.2018 |
| (0, 0.083, 0.125) | 1.3584 | 1.3899 | 1.4440 | 6.5385 | 7.0866 | 7.2225 |
| (0, 0.083, −0.25) | 1.3378 | 1.3584 | 1.4439 | 6.5822 | 7.0454 | 7.2222 |
| (0, 0.083, −0.125) | 1.3586 | 1.4010 | 1.4436 | 6.5399 | 7.0916 | 7.1986 |
| (0, 0, 0.375) | 1.3139 | 1.3280 | 1.4435 | 6.6115 | 6.9682 | 7.2347 |
| (0.05, 0, 0.125) | 1.3253 | 1.4195 | 1.4433 | 6.5430 | 7.0937 | 7.2112 |
| (0, 0.083, 0.375) | 1.3057 | 1.3298 | 1.4426 | 6.6323 | 6.9947 | 7.2660 |
| (0, 0, 0.5) | 1.2887 | 1.3327 | 1.4414 | 6.6413 | 6.9358 | 7.2455 |
| (0, 0.083, −0.375) | 1.3062 | 1.3447 | 1.4414 | 6.6358 | 6.9848 | 7.2503 |
| (0, 0.083, 0.5) | 1.2816 | 1.3403 | 1.4405 | 6.6626 | 6.9581 | 7.2690 |
| (0.05, 0, 0.25) | 1.3084 | 1.3931 | 1.4395 | 6.5855 | 7.0528 | 7.2356 |
| (0.05, 0.083, 0.25) | 1.3021 | 1.3831 | 1.4365 | 6.6083 | 7.0787 | 7.2718 |
| (0.05, 0.083, −0.125) | 1.3268 | 1.4133 | 1.4363 | 6.5691 | 7.1195 | 7.2239 |
| (0, 0.167, 0.5) | 1.2604 | 1.3486 | 1.4362 | 6.7241 | 7.0241 | 7.3304 |
| (0.05, 0.083, 0.125) | 1.3046 | 1.4107 | 1.4362 | 6.5677 | 7.1175 | 7.2495 |
| (0, 0.167, 0.25) | 1.3125 | 1.3347 | 1.4358 | 6.6495 | 7.1210 | 7.3111 |
| (0, 0.083, 0) | 1.3656 | 1.4273 | 1.4356 | 6.5240 | 7.0979 | 7.2059 |
| (0.05, 0.083, −0.25) | 1.3256 | 1.3873 | 1.4355 | 6.6113 | 7.0696 | 7.2465 |
| (0.05, 0, 0.375) | 1.3187 | 1.3560 | 1.4351 | 6.6402 | 6.9937 | 7.2573 |
| (0.05, 0.083, 0.375) | 1.3167 | 1.3481 | 1.4341 | 6.6609 | 7.0205 | 7.2879 |
| (0.05, 0, 0.5) | 1.3202 | 1.3270 | 1.4331 | 6.6699 | 6.9612 | 7.2677 |
| (0.05, 0.083, −0.375) | 1.3286 | 1.3525 | 1.4329 | 6.6645 | 7.0093 | 7.2733 |
| (0, 0.167, −0.25) | 1.3131 | 1.3614 | 1.4327 | 6.6531 | 7.1031 | 7.2688 |
| (0.05, 0.083, 0) | 1.3282 | 1.4260 | 1.4323 | 6.5533 | 7.1318 | 7.2277 |
| (0.05, 0.083, 0.5) | 1.3161 | 1.3327 | 1.4321 | 6.6911 | 6.9833 | 7.2912 |
| (0, 0.167, 0.125) | 1.3329 | 1.3505 | 1.4312 | 6.6124 | 7.1608 | 7.2909 |
| (0, 0.167, −0.125) | 1.3333 | 1.3739 | 1.4276 | 6.6139 | 7.1621 | 7.2464 |
| (0, 0.167, 0) | 1.3401 | 1.3760 | 1.4250 | 6.5991 | 7.1782 | 7.2637 |
| (0.05, 0.167, 0.125) | 1.3094 | 1.3854 | 1.4231 | 6.6413 | 7.1888 | 7.3133 |
| (0.1, 0.083, 0) | 1.2725 | 1.3986 | 1.4224 | 6.6393 | 7.2218 | 7.2910 |
| (0.1, 0.083, −0.125) | 1.2893 | 1.3995 | 1.4213 | 6.6549 | 7.1970 | 7.2943 |
| (0.05, 0.167, −0.125) | 1.3254 | 1.3930 | 1.4195 | 6.6429 | 7.1847 | 7.2709 |
| (0.1, 0, 0) | 1.2634 | 1.4021 | 1.4194 | 6.6137 | 7.2007 | 7.2686 |
| (0.1, 0.167, 0) | 1.2838 | 1.3882 | 1.4181 | 6.7135 | 7.2831 | 7.3421 |
| (0.1, 0, 0.125) | 1.2673 | 1.4064 | 1.4181 | 6.6289 | 7.1798 | 7.2811 |
| (0.05, 0.167, 0) | 1.3178 | 1.4020 | 1.4157 | 6.6282 | 7.2059 | 7.2838 |
| (0.1, 0, 0.25) | 1.2818 | 1.4065 | 1.4152 | 6.6707 | 7.1297 | 7.3025 |
| (0, 0.333, 0.25) | 1.2179 | 1.3321 | 1.4120 | 6.8921 | 7.3338 | 7.3845 |
| (0.1, 0.167, −0.25) | 1.3098 | 1.3824 | 1.4098 | 6.7668 | 7.1895 | 7.3631 |
| (0, 0.25, 0) | 1.2988 | 1.3610 | 1.4096 | 6.7156 | 7.2889 | 7.3112 |
| (0.4, 0.5, 0.5) | 1.1892 | 1.3498 | 1.4093 | 7.9367 | 8.0013 | 8.1305 |
| (0.1, 0, 0.5) | 1.3402 | 1.3749 | 1.4092 | 6.7542 | 7.0360 | 7.3316 |
| (0.2, 0, 0.5) | 1.3217 | 1.3688 | 1.4074 | 7.0679 | 7.3145 | 7.5503 |
| (0, 0.333, 0.5) | 1.2196 | 1.3278 | 1.4072 | 6.9259 | 7.2613 | 7.3820 |
| (0, 0.25, −0.125) | 1.2923 | 1.3670 | 1.4068 | 6.7275 | 7.2495 | 7.3037 |
| (0.1, 0.167, 0.25) | 1.2865 | 1.3880 | 1.4067 | 6.7623 | 7.2227 | 7.3928 |
| (0.2, 0.167, 0.5) | 1.3082 | 1.3534 | 1.4064 | 7.1482 | 7.3699 | 7.6061 |
| (0.3, 0.333, 0.5) | 1.2389 | 1.2986 | 1.4043 | 7.6881 | 7.7217 | 7.8206 |
| (0.1, 0.167, 0.5) | 1.3262 | 1.3488 | 1.4033 | 6.8362 | 7.1187 | 7.4151 |
| (0.4, 0.5, 0.25) | 1.2281 | 1.3392 | 1.4030 | 7.9780 | 8.0353 | 8.1485 |
| (0.05, 0.25, 0) | 1.3117 | 1.3687 | 1.4006 | 6.7443 | 7.3129 | 7.3301 |
| (0.3, 0.5, 0.5) | 1.2504 | 1.3277 | 1.4004 | 7.7101 | 7.7198 | 7.9394 |
| (0.3, 0.333, 0.25) | 1.2226 | 1.3026 | 1.3976 | 7.7313 | 7.7822 | 7.7997 |
| (0.05, 0.25, −0.125) | 1.3119 | 1.3701 | 1.3976 | 6.7562 | 7.2690 | 7.3274 |
| (0, 0.333, 0) | 1.2439 | 1.3548 | 1.3965 | 6.8592 | 7.3237 | 7.4126 |
| (0.4, 0.5, 0) | 1.2511 | 1.3271 | 1.3963 | 8.0480 | 8.0761 | 8.1194 |
| (0.15, 0.083, −0.125) | 1.2740 | 1.3585 | 1.3941 | 6.7917 | 7.3137 | 7.4022 |
| (0.2, 0.167, 0.25) | 1.3079 | 1.3208 | 1.3936 | 7.0751 | 7.4794 | 7.5747 |
| (0.2, 0.333, 0) | 1.2046 | 1.2613 | 1.3934 | 7.2756 | 7.6075 | 7.6830 |
| (0, 0.5, 0) | 1.2457 | 1.3208 | 1.3928 | 7.0739 | 7.3084 | 7.4797 |
| (0.15, 0.083, 0) | 1.2495 | 1.3552 | 1.3920 | 6.7763 | 7.3483 | 7.3912 |
| (0.2, 0.167, −0.25) | 1.2892 | 1.3292 | 1.3899 | 7.0790 | 7.4296 | 7.5983 |
| (0.3, 0.5, 0.25) | 1.2653 | 1.3279 | 1.3893 | 7.7559 | 7.7750 | 7.9226 |
| (0.2, 0.333, 0.25) | 1.2608 | 1.2766 | 1.3892 | 7.3115 | 7.5993 | 7.6280 |
| (0.2, 0.333, −0.25) | 1.2356 | 1.2636 | 1.3891 | 7.2955 | 7.5341 | 7.6711 |
| (0.3, 0.333, −0.25) | 1.2580 | 1.2953 | 1.3884 | 7.6723 | 7.7375 | 7.8840 |
| (0, 0.333, −0.25) | 1.2260 | 1.3549 | 1.3874 | 6.8880 | 7.2631 | 7.3904 |
| (0.4, 0.333, 0.25) | 1.2175 | 1.2950 | 1.3862 | 7.9064 | 8.0169 | 8.0988 |
| (0.5, 0.5, 0.5) | 1.1541 | 1.3858 | 1.3858 | 8.1572 | 8.1574 | 8.2599 |
| (0.4, 0.333, 0.5) | 1.1944 | 1.3066 | 1.3848 | 7.8533 | 7.9873 | 8.0909 |
| (0.2, 0.333, 0.5) | 1.2655 | 1.3042 | 1.3825 | 7.3418 | 7.4955 | 7.6687 |
| (0.3, 0.167, 0.25) | 1.1962 | 1.2737 | 1.3821 | 7.5145 | 7.7439 | 7.7900 |
| (0.15, 0, 0) | 1.2486 | 1.3585 | 1.3798 | 6.7510 | 7.3324 | 7.3733 |
| (0.3, 0.333, 0) | 1.2396 | 1.2953 | 1.3796 | 7.6932 | 7.8003 | 7.9172 |
| (0.2, 0.167, 0) | 1.2761 | 1.2914 | 1.3795 | 7.0288 | 7.5266 | 7.5637 |
| (0.3, 0.167, 0.5) | 1.2123 | 1.2917 | 1.3792 | 7.5701 | 7.7114 | 7.7520 |
| (0, 0.5, 0.25) | 1.2460 | 1.3222 | 1.3790 | 7.0654 | 7.3306 | 7.4642 |
| (0.15, 0, 0.125) | 1.2704 | 1.3710 | 1.3788 | 6.7658 | 7.3060 | 7.3863 |
| (0.1, 0.333, 0.25) | 1.2763 | 1.3225 | 1.3783 | 7.0025 | 7.4286 | 7.4699 |
| (0.4, 0.333, 0) | 1.2486 | 1.2896 | 1.3783 | 7.9184 | 8.0478 | 8.1244 |
| (0.3, 0, 0) | 1.2181 | 1.2307 | 1.3778 | 7.3742 | 7.7441 | 7.7994 |
| (0.3, 0.5, 0) | 1.2610 | 1.3291 | 1.3772 | 7.8415 | 7.8541 | 7.8718 |
| (0.3, 0, 0.25) | 1.2208 | 1.2314 | 1.3769 | 7.4231 | 7.7397 | 7.7972 |
| (0.4, 0.333, −0.25) | 1.2405 | 1.3026 | 1.3759 | 7.8628 | 8.0186 | 8.1039 |
| (0.3, 0.167, −0.25) | 1.1754 | 1.2864 | 1.3734 | 7.5057 | 7.7126 | 7.8416 |
| (0.1, 0.333, 0.5) | 1.2773 | 1.2944 | 1.3733 | 7.0363 | 7.3395 | 7.4665 |
| (0.2, 0, 0.25) | 1.3238 | 1.3368 | 1.3731 | 6.9855 | 7.4096 | 7.5315 |
| (0.5, 0.5, 0.25) | 1.1758 | 1.3724 | 1.3724 | 8.1783 | 8.1785 | 8.2346 |
| (0.1, 0.333, 0) | 1.2830 | 1.3453 | 1.3687 | 6.9700 | 7.4042 | 7.4971 |
| (0.3, 0.167, 0) | 1.2122 | 1.2742 | 1.3686 | 7.4688 | 7.7491 | 7.8517 |
| (0, 0.5, 0.5) | 1.2410 | 1.3316 | 1.3599 | 7.0605 | 7.3391 | 7.4926 |
| (0.1, 0.333, −0.25) | 1.2895 | 1.3306 | 1.3599 | 6.9981 | 7.3465 | 7.4594 |
| (0.3, 0, 0.5) | 1.2292 | 1.2884 | 1.3579 | 7.4966 | 7.7205 | 7.7724 |
| (0.5, 0.5, 0) | 1.1976 | 1.3572 | 1.3572 | 8.1855 | 8.1855 | 8.2426 |
| (0.1, 0.5, 0) | 1.2430 | 1.2724 | 1.3559 | 7.1822 | 7.3862 | 7.5641 |
| (0.4, 0.167, 0) | 1.2173 | 1.2498 | 1.3541 | 7.8293 | 7.8869 | 7.9858 |
| (0.5, 0.333, 0.5) | 1.1601 | 1.3510 | 1.3510 | 8.0195 | 8.0195 | 8.2330 |
| (0.4, 0, 0) | 1.1877 | 1.2460 | 1.3503 | 7.7748 | 7.8408 | 7.9058 |
| (0.4, 0.167, 0.25) | 1.2090 | 1.2192 | 1.3457 | 7.8039 | 7.9162 | 7.9672 |
| (0.5, 0.333, 0.25) | 1.1765 | 1.3436 | 1.3436 | 8.0445 | 8.0446 | 8.2064 |
| (0.1, 0.5, 0.25) | 1.2411 | 1.2800 | 1.3414 | 7.1738 | 7.4156 | 7.5281 |
| (0.5, 0.333, −0.25) | 1.1885 | 1.3384 | 1.3384 | 8.0329 | 8.0329 | 8.2731 |
| (0.4, 0.167, −0.25) | 1.2182 | 1.2391 | 1.3375 | 7.7875 | 7.8977 | 7.9916 |
| (0.2, 0.5, 0.5) | 1.2391 | 1.2650 | 1.3338 | 7.4644 | 7.5630 | 7.6496 |
| (0.2, 0.5, 0) | 1.2393 | 1.2886 | 1.3329 | 7.4819 | 7.5796 | 7.7795 |
| (0.2, 0.5, 0.25) | 1.2327 | 1.2785 | 1.3320 | 7.4698 | 7.5848 | 7.6724 |
| (0.2, 0, 0) | 1.3021 | 1.3114 | 1.3302 | 6.9312 | 7.4876 | 7.5036 |
| (0.5, 0.333, 0) | 1.2007 | 1.3299 | 1.3299 | 8.0598 | 8.0599 | 8.2398 |
| (0.4, 0, 0.25) | 1.1890 | 1.2188 | 1.3285 | 7.7880 | 7.8342 | 7.8787 |
| (0.4, 0.167, 0.5) | 1.1983 | 1.2145 | 1.3262 | 7.7712 | 7.9115 | 7.9742 |
| (0.1, 0.5, 0.5) | 1.2283 | 1.2913 | 1.3232 | 7.1691 | 7.4368 | 7.5375 |
| (0.4, 0, 0.5) | 1.1778 | 1.2035 | 1.2925 | 7.7930 | 7.8369 | 7.8548 |
| (0.5, 0.167, 0) | 1.1988 | 1.2925 | 1.2925 | 7.9229 | 7.9229 | 8.0962 |
| (0.5, 0, 0) | 1.1822 | 1.2876 | 1.2876 | 7.8745 | 7.8746 | 8.0029 |
| (0.5, 0.167, 0.25) | 1.1899 | 1.2864 | 1.2864 | 7.8927 | 7.8927 | 8.0819 |
| (0.5, 0.167, −0.25) | 1.1949 | 1.2831 | 1.2831 | 7.8878 | 7.8879 | 8.0994 |
| (0.5, 0.167, 0.5) | 1.1760 | 1.2770 | 1.2770 | 7.8614 | 7.8614 | 8.0832 |
| (0.5, 0, 0.25) | 1.1844 | 1.2676 | 1.2676 | 7.8387 | 7.8387 | 7.9964 |
| (0.5, 0, 0.5) | 1.1819 | 1.2415 | 1.2415 | 7.8067 | 7.8068 | 7.9878 |

BoltzTraP2 returned 1.4535 eV for the valence band's top and 6.4982 eV for the conduction band's bottom. Their difference is a gap of 5.045 eV, against 4.989 eV in the run that relaxed the cell, which had rVV10 and other settings. A semilocal gap is too narrow, and a hybrid functional widens it by mixing in exact exchange. In separate runs in our DFT code, the dielectric-dependent hybrid of r²SCAN made this state's gap 2.052 eV wider than r²SCAN did, so for transport the two sides were moved that much further apart. That matters only for carriers that heat excites across it, and leaves the masses as they are.

A series can swing between its points, so 28 further k-points beside the edges were calculated and kept out of the fit:

| k | V1 calculated | V1 fitted | C1 calculated | C1 fitted |
| --- | --- | --- | --- | --- |
| (0.003, −0.012, −0.011) | 1.4529 | 1.4529 | 6.4989 | 6.4989 |
| (−0.016, −0.009, 0.028) | 1.4524 | 1.4522 | 6.5022 | 6.5022 |
| (−0.01, 0.032, −0.071) | 1.4504 | 1.4499 | 6.5083 | 6.5083 |
| (−0.041, 0.059, 0.057) | 1.4405 | 1.4400 | 6.5337 | 6.5337 |
| (0.003, −0.012, 0.239) | 1.4482 | 1.4482 | 6.5528 | 6.5528 |
| (−0.016, −0.009, 0.278) | 1.4460 | 1.4459 | 6.5720 | 6.5720 |
| (−0.01, 0.032, 0.179) | 1.4493 | 1.4497 | 6.5338 | 6.5339 |
| (−0.041, 0.059, 0.307) | 1.4395 | 1.4398 | 6.6113 | 6.6111 |
| (0.003, −0.012, 0.489) | 1.4413 | 1.4414 | 6.6416 | 6.6416 |
| (−0.016, −0.009, −0.472) | 1.4407 | 1.4409 | 6.6425 | 6.6425 |
| (−0.01, 0.032, 0.429) | 1.4419 | 1.4420 | 6.6344 | 6.6344 |
| (−0.041, 0.059, −0.443) | 1.4355 | 1.4360 | 6.6652 | 6.6650 |
| (0.003, 0.155, −0.011) | 1.4266 | 1.4262 | 6.5860 | 6.5859 |
| (−0.016, 0.158, 0.028) | 1.4265 | 1.4253 | 6.5927 | 6.5926 |
| (−0.01, 0.199, −0.071) | 1.4183 | 1.4185 | 6.6451 | 6.6452 |
| (−0.041, 0.226, 0.057) | 1.4117 | 1.4107 | 6.6996 | 6.6997 |
| (0.003, 0.155, 0.239) | 1.4372 | 1.4371 | 6.6330 | 6.6329 |
| (−0.016, 0.158, 0.278) | 1.4365 | 1.4361 | 6.6537 | 6.6540 |
| (−0.01, 0.199, 0.179) | 1.4284 | 1.4289 | 6.6663 | 6.6663 |
| (−0.041, 0.226, 0.307) | 1.4232 | 1.4217 | 6.7616 | 6.7631 |
| (0.003, 0.155, 0.489) | 1.4372 | 1.4372 | 6.7127 | 6.7129 |
| (−0.016, 0.158, −0.472) | 1.4358 | 1.4354 | 6.7181 | 6.7179 |
| (−0.01, 0.199, 0.429) | 1.4331 | 1.4334 | 6.7482 | 6.7489 |
| (−0.041, 0.226, −0.443) | 1.4225 | 1.4185 | 6.8029 | 6.8017 |
| (0.103, −0.012, −0.011) | 1.4176 | 1.4177 | 6.6210 | 6.6209 |
| (0.084, −0.009, 0.028) | 1.4290 | 1.4287 | 6.5819 | 6.5819 |
| (0.09, 0.032, −0.071) | 1.4255 | 1.4255 | 6.6016 | 6.6016 |
| (0.059, 0.059, 0.057) | 1.4365 | 1.4357 | 6.5549 | 6.5549 |

Over all the bands, weighted by how near each level is to its edge, the root mean square miss is 2.9 meV. The series doesn't overshoot the calculated edges.

#### Valleys and band edges

A valley is a minimum of a band's distance from the gap. Minima with a barrier of under 15 meV between them count as one valley, which is placed at a point of symmetry if it holds one, and its depth is that of its lowest point. These lie within 0.3 eV of their edge. Copies are those that symmetry makes, less any that are joined in that way, and more copies or bands hold more carriers at the same energy.

| Carriers | k | Depth (eV) | Copies | Bands |
| --- | --- | --- | --- | --- |
| holes | (0, 0, 0) | 0.000 | 1 | 2 |
| holes | (0.5, 0.5, 0.5) | 0.068 | 1 | 1 |
| holes | (0, 0, 0) | 0.079 | 1 | 1 |
| holes | (0.095, 0.062, 0.5) | 0.155 | 2 | 1 |
| holes | (−0.333, 0.417, −0.167) | 0.178 | 2 | 1 |
| holes | (0, 0.5, 0) | 0.226 | 1 | 1 |
| holes | (0.5, 0.5, 0) | 0.252 | 1 | 1 |
| holes | (−0.155, 0.417, −0.389) | 0.265 | 2 | 1 |
| holes | (0, 0.021, 0.361) | 0.268 | 2 | 1 |
| electrons | (0, 0, 0) | 0.000 | 1 | 1 |

The highest valence band is 0.21 eV wide among the calculated points, and the lowest conduction band 1.69 eV.

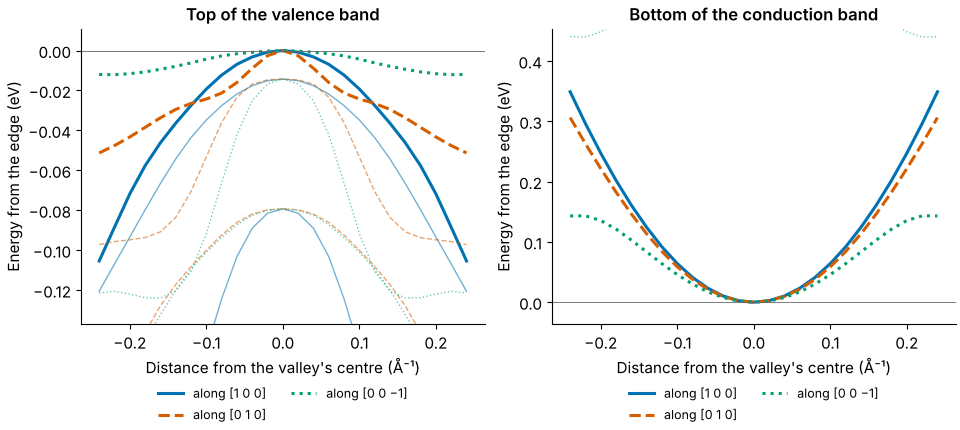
The interpolated bands of ordering F2-9 of BaSr2Br3Cl3 (F2) near each edge, in r²SCAN, along the three principal axes of that side's conductivity. Thick lines are the band at the edge, and thin ones any of the next three that come into view. The two panels have their own scales.

The band at the holes' edge, in eV from that edge, through k = (0, 0, 0):

| Distance (Å⁻¹) | Along [1 0 0] | Along [0 1 0] | Along [0 0 −1] |
| --- | --- | --- | --- |
| −0.24 | −0.1054 | −0.0513 | −0.0120 |
| −0.22 | −0.0885 | −0.0476 | −0.0121 |
| −0.20 | −0.0718 | −0.0433 | −0.0116 |
| −0.18 | −0.0577 | −0.0385 | −0.0107 |
| −0.16 | −0.0462 | −0.0337 | −0.0094 |
| −0.14 | −0.0364 | −0.0295 | −0.0079 |
| −0.12 | −0.0275 | −0.0265 | −0.0062 |
| −0.10 | −0.0193 | −0.0243 | −0.0043 |
| −0.08 | −0.0123 | −0.0213 | −0.0027 |
| −0.06 | −0.0069 | −0.0160 | −0.0016 |
| −0.04 | −0.0032 | −0.0089 | −0.0009 |
| −0.02 | −0.0008 | −0.0026 | −0.0003 |
| 0.00 | 0.0000 | 0.0000 | 0.0000 |
| 0.02 | −0.0008 | −0.0026 | −0.0003 |
| 0.04 | −0.0032 | −0.0089 | −0.0009 |
| 0.06 | −0.0069 | −0.0160 | −0.0016 |
| 0.08 | −0.0123 | −0.0213 | −0.0027 |
| 0.10 | −0.0193 | −0.0243 | −0.0043 |
| 0.12 | −0.0275 | −0.0265 | −0.0062 |
| 0.14 | −0.0364 | −0.0295 | −0.0079 |
| 0.16 | −0.0462 | −0.0337 | −0.0094 |
| 0.18 | −0.0577 | −0.0385 | −0.0107 |
| 0.20 | −0.0718 | −0.0433 | −0.0116 |
| 0.22 | −0.0885 | −0.0476 | −0.0121 |
| 0.24 | −0.1054 | −0.0513 | −0.0120 |

Its rise is its mean move away from the gap at ±0.04 Å⁻¹, and a parabola has m/mₑ = 3.81 eV Å² × k² over that rise. These masses are the fitted series' at this one point, and the next section's average over all the warm carriers. A rise that is smaller than the fit's miss of 2.9 meV gives only a rough one.

| Along | Rise (meV) | Mass (mₑ) |
| --- | --- | --- |
| [1 0 0] | 3.20 | 1.9 |
| [0 1 0] | 8.90 | 0.68 |
| [0 0 −1] | 0.90 | 6.8 |

The band at the electrons' edge, in eV from that edge, through k = (0, 0, 0):

| Distance (Å⁻¹) | Along [1 0 0] | Along [0 1 0] | Along [0 0 −1] |
| --- | --- | --- | --- |
| −0.24 | 0.3490 | 0.3062 | 0.1431 |
| −0.22 | 0.2963 | 0.2628 | 0.1433 |
| −0.20 | 0.2472 | 0.2216 | 0.1355 |
| −0.18 | 0.2020 | 0.1827 | 0.1212 |
| −0.16 | 0.1609 | 0.1464 | 0.1031 |
| −0.14 | 0.1242 | 0.1134 | 0.0834 |
| −0.12 | 0.0918 | 0.0840 | 0.0639 |
| −0.10 | 0.0641 | 0.0588 | 0.0458 |
| −0.08 | 0.0411 | 0.0379 | 0.0300 |
| −0.06 | 0.0232 | 0.0214 | 0.0171 |
| −0.04 | 0.0103 | 0.0096 | 0.0077 |
| −0.02 | 0.0026 | 0.0024 | 0.0019 |
| 0.00 | 0.0000 | 0.0000 | 0.0000 |
| 0.02 | 0.0026 | 0.0024 | 0.0019 |
| 0.04 | 0.0103 | 0.0096 | 0.0077 |
| 0.06 | 0.0232 | 0.0214 | 0.0171 |
| 0.08 | 0.0411 | 0.0379 | 0.0300 |
| 0.10 | 0.0641 | 0.0588 | 0.0458 |
| 0.12 | 0.0918 | 0.0840 | 0.0639 |
| 0.14 | 0.1242 | 0.1134 | 0.0834 |
| 0.16 | 0.1609 | 0.1464 | 0.1031 |
| 0.18 | 0.2020 | 0.1827 | 0.1212 |
| 0.20 | 0.2472 | 0.2216 | 0.1355 |
| 0.22 | 0.2963 | 0.2628 | 0.1433 |
| 0.24 | 0.3490 | 0.3062 | 0.1431 |

Its rises and masses are found in the same way.

| Along | Rise (meV) | Mass (mₑ) |
| --- | --- | --- |
| [1 0 0] | 10.30 | 0.59 |
| [0 1 0] | 9.60 | 0.63 |
| [0 0 −1] | 7.70 | 0.79 |

#### Effective masses

The mass that counts for conduction averages over every valley and band that the carriers occupy. With one time τ between collisions, σ = ne²τ/m, so the calculated σ/τ and n give the tensor 1/m without any knowledge of τ.

For holes at 300 K, BoltzTraP2 returned these densities and conductivities, with σ/τ in 10¹⁶ S/(m s):

| Fermi level into the band (eV) | Holes per cm³ | xx | xy | xz | yy | yz | zz |
| --- | --- | --- | --- | --- | --- | --- | --- |
| −0.270 | 1.29×10¹⁶ | 0.0074 | 0.0000 | 0.0002 | 0.0106 | 0.0000 | 0.0035 |
| −0.250 | 2.80×10¹⁶ | 0.0160 | 0.0000 | 0.0004 | 0.0229 | 0.0000 | 0.0077 |
| −0.230 | 6.07×10¹⁶ | 0.0347 | 0.0000 | 0.0009 | 0.0498 | 0.0000 | 0.0166 |
| −0.210 | 1.32×10¹⁷ | 0.0752 | 0.0000 | 0.0020 | 0.1079 | 0.0000 | 0.0361 |
| −0.190 | 2.85×10¹⁷ | 0.1629 | 0.0000 | 0.0042 | 0.2338 | 0.0000 | 0.0783 |
| −0.170 | 6.19×10¹⁷ | 0.3531 | 0.0000 | 0.0092 | 0.5068 | 0.0000 | 0.1696 |
| −0.150 | 1.34×10¹⁸ | 0.7651 | 0.0000 | 0.0199 | 1.0980 | 0.0000 | 0.3675 |
| −0.130 | 2.90×10¹⁸ | 1.6567 | 0.0000 | 0.0431 | 2.3775 | 0.0000 | 0.7960 |
| −0.110 | 6.28×10¹⁸ | 3.5830 | 0.0000 | 0.0934 | 5.1412 | 0.0000 | 1.7218 |
| −0.090 | 1.36×10¹⁹ | 7.7294 | 0.0000 | 0.2016 | 11.0872 | 0.0000 | 3.7157 |
| −0.070 | 2.92×10¹⁹ | 16.5838 | 0.0000 | 0.4336 | 23.7712 | 0.0000 | 7.9784 |
| −0.050 | 6.22×10¹⁹ | 35.1866 | 0.0000 | 0.9241 | 50.3592 | 0.0000 | 16.9523 |

Between those rows, the 1.0×10¹⁷ holes per cm³ of a net doping of 10¹⁷ have this σ/τ, in the same unit:

```
    0.057082     0.000000     0.001486
    0.000000     0.081922     0.000000
    0.001486     0.000000     0.027412
```

Dividing by ne²/mₑ = 0.2818, also in that unit, gives 1/m in 1/mₑ:

```
    0.20257     0.00000     0.00527
    0.00000     0.29072     0.00000
    0.00527     0.00000     0.09728
```

Its principal masses are 3.4 along [−1 0 0], 4.9 along [0 −1 0] and 10 along [0 0 −1]. The conductivity mass of grains side by side is their harmonic mean, 5.08 mₑ. The Fermi level lies 0.217 eV from the edge, inside the gap, where one parabolic band of free electrons would hold 5.65×10¹⁵ per cm³. The density-of-states mass is therefore (1.00×10¹⁷/5.65×10¹⁵)^(2/3) = 6.79 mₑ.

With four different tenths of the k-points left out of the fit, though never the two at the edges, the conductivity mass is 5.190, 5.135, 5.107 and 5.068. Its largest change, 0.11 mₑ, is taken as the error from the sampling.

For electrons at 300 K, BoltzTraP2 returned these densities and conductivities, with σ/τ in 10¹⁶ S/(m s):

| Fermi level into the band (eV) | Electrons per cm³ | xx | xy | xz | yy | yz | zz |
| --- | --- | --- | --- | --- | --- | --- | --- |
| −0.180 | 1.35×10¹⁶ | 0.0574 | 0.0000 | −0.0011 | 0.0635 | 0.0000 | 0.0416 |
| −0.160 | 2.92×10¹⁶ | 0.1243 | 0.0000 | −0.0023 | 0.1376 | 0.0000 | 0.0902 |
| −0.140 | 6.33×10¹⁶ | 0.2692 | 0.0000 | −0.0051 | 0.2981 | 0.0000 | 0.1954 |
| −0.120 | 1.37×10¹⁷ | 0.5825 | 0.0000 | −0.0110 | 0.6450 | 0.0000 | 0.4227 |
| −0.100 | 2.96×10¹⁷ | 1.2578 | 0.0000 | −0.0237 | 1.3929 | 0.0000 | 0.9124 |
| −0.080 | 6.36×10¹⁷ | 2.7039 | 0.0000 | −0.0508 | 2.9944 | 0.0000 | 1.9600 |
| −0.060 | 1.35×10¹⁸ | 5.7585 | 0.0000 | −0.1081 | 6.3784 | 0.0000 | 4.1683 |
| −0.040 | 2.83×10¹⁸ | 12.0387 | 0.0000 | −0.2254 | 13.3399 | 0.0000 | 8.6890 |
| −0.020 | 5.73×10¹⁸ | 24.3215 | 0.0000 | −0.4525 | 26.9712 | 0.0000 | 17.4531 |
| 0.000 | 1.10×10¹⁹ | 46.4869 | 0.0000 | −0.8548 | 51.6241 | 0.0000 | 33.0019 |
| +0.020 | 1.96×10¹⁹ | 82.4348 | 0.0000 | −1.4860 | 91.7564 | 0.0000 | 57.4585 |
| +0.040 | 3.21×10¹⁹ | 134.5130 | 0.0000 | −2.3527 | 150.2320 | 0.0000 | 91.1194 |
| +0.060 | 4.88×10¹⁹ | 203.0440 | 0.0000 | −3.3916 | 227.8010 | 0.0000 | 131.9720 |
| +0.080 | 6.97×10¹⁹ | 287.1320 | 0.0000 | −4.4612 | 323.9840 | 0.0000 | 176.2590 |
| +0.100 | 9.46×10¹⁹ | 385.5200 | 0.0000 | −5.3650 | 438.0090 | 0.0000 | 219.2240 |

Between those rows, the 1.0×10¹⁷ electrons per cm³ of a net doping of 10¹⁷ have this σ/τ, in the same unit:

```
    0.4255     0.0000    -0.0080
    0.0000     0.4712     0.0000
   -0.0080     0.0000     0.3088
```

Dividing by ne²/mₑ = 0.2818, also in that unit, gives 1/m in 1/mₑ:

```
    1.510     0.000    -0.028
    0.000     1.672     0.000
   -0.028     0.000     1.096
```

Its principal masses are 0.60 along [−1 0 0], 0.66 along [0 −1 0] and 0.91 along [0 0 −1]. The conductivity mass of grains side by side is their harmonic mean, 0.701 mₑ. The Fermi level lies 0.128 eV from the edge, inside the gap, where one parabolic band of free electrons would hold 1.76×10¹⁷ per cm³. The density-of-states mass is therefore (1.00×10¹⁷/1.76×10¹⁷)^(2/3) = 0.686 mₑ.

With four different tenths of the k-points left out of the fit, though never the two at the edges, the conductivity mass is 0.7012, 0.7010, 0.7011 and 0.7013. Its largest change, 3.0×10⁻⁴ mₑ, is taken as the error from the sampling. BoltzTraP2's four fits and sums, for both carriers, took 16 s on 4 CPUs (Intel Xeon @ 2.80GHz).

Hotter carriers reach further from the edge, where a band is no longer a parabola and other valleys begin:

| Carriers | T (K) | Lightest | Middle | Heaviest | Conductivity mass | Density-of-states mass |
| --- | --- | --- | --- | --- | --- | --- |
| holes | 300 | 3.44 | 4.93 | 10.3 | 5.08 | 6.79 |
| holes | 600 | 4.84 | 7.09 | 14.3 | 7.19 | 7.73 |
| holes | 900 | 6.23 | 9.49 | 17.4 | 9.27 | 7.75 |
| electrons | 300 | 0.598 | 0.661 | 0.914 | 0.701 | 0.686 |
| electrons | 600 | 0.610 | 0.695 | 1.23 | 0.771 | 0.711 |
| electrons | 900 | 0.623 | 0.736 | 1.66 | 0.841 | 0.725 |

#### The undoped crystal

A band holds carriers as N = 2(m kT/2πħ²)^(3/2) levels at its edge would, with m the density-of-states mass above. Heat then excites nᵢ = √(N_c N_v) exp(−E_g/2kT) of each kind. The gap is 5.045 + 2.052 = 7.097 eV, with the correction from the dielectric-dependent hybrid of r²SCAN, and is kept at its value for atoms at rest. Hybrids differ in how much exact exchange they mix in, and so in the gap. In the calculation of this polymorph's optics, HSE06 widens it by 5.669 − 4.942 = 0.727 eV. That would multiply nᵢ at 300 K by exp((2.052 − 0.727) eV/2kT), which is about 1.3×10¹¹, and shows how uncertain nᵢ is.

| T (K) | N_c (per cm³) | N_v (per cm³) | E_g/2kT | nᵢ (per cm³) | Fermi level above the valence top (eV) |
| --- | --- | --- | --- | --- | --- |
| 300 | 1.42×10¹⁹ | 4.44×10²⁰ | 137.26 | 1.95×10⁻⁴⁰ | 3.593 |
| 600 | 4.26×10¹⁹ | 1.53×10²¹ | 68.63 | 3.99×10⁻¹⁰ | 3.641 |
| 900 | 8.05×10¹⁹ | 2.82×10²¹ | 45.75 | 6.42 | 3.686 |

#### The Hall effect

With one kind of carrier alone, a Hall measurement gives n/r in place of the carriers' density n. With one time between collisions, the factor r is 1 for a single parabolic band, and departs from it where bands are warped or where light and heavy carriers conduct together. The sums were taken on a mesh of 105×63×35. For each carrier, S is the sum of v²(−∂f/∂E) along an axis, in 1/mₑ, and A is that of the slopes times the band's curvature in the plane of two axes, in 1/mₑ². For a field along axis 3, r₃ = A₁₂/(S₁S₂), and likewise for the others. None is given where the carriers would have to move along an axis with a mass over 3, since they would hop. A time that changes with energy would raise r. The fit and these sums took 10 s on 16 CPUs (AMD EPYC).

For electrons, axes 1, 2 and 3 lie along [−1 0 0], [0 −1 0] and [0 0 1].

| T (K) | Per cm³ | S₁ | S₂ | S₃ | A₂₃ | A₁₃ | A₁₂ | r₁ | r₂ | r₃ |
| --- | --- | --- | --- | --- | --- | --- | --- | --- | --- | --- |
| 300 | 10¹⁷ | 1.671 | 1.512 | 1.094 | 1.665 | 1.830 | 2.528 | 1.01 | 1.00 | 1.00 |
| 300 | 10¹⁹ | 1.668 | 1.505 | 1.067 | 1.618 | 1.782 | 2.510 | 1.01 | 1.00 | 1.00 |
| 300 | 10²⁰ | 1.642 | 1.442 | 0.8063 | 1.191 | 1.322 | 2.367 | 1.02 | 1.00 | 1.00 |
| 600 | 10¹⁷ | 1.640 | 1.438 | 0.8157 | 1.220 | 1.344 | 2.360 | 1.04 | 1.00 | 1.00 |
| 600 | 10¹⁹ | 1.637 | 1.432 | 0.7941 | 1.186 | 1.306 | 2.347 | 1.04 | 1.00 | 1.00 |
| 600 | 10²⁰ | 1.616 | 1.382 | 0.6104 | 0.9003 | 0.9877 | 2.235 | 1.07 | 1.00 | 1.00 |
| 900 | 10¹⁷ | 1.606 | 1.356 | 0.6051 | 0.8981 | 0.9809 | 2.185 | 1.10 | 1.01 | 1.00 |
| 900 | 10¹⁹ | 1.604 | 1.352 | 0.5909 | 0.8762 | 0.9564 | 2.174 | 1.10 | 1.01 | 1.00 |
| 900 | 10²⁰ | 1.586 | 1.308 | 0.4744 | 0.6988 | 0.7561 | 2.080 | 1.13 | 1.01 | 1.00 |

### The polymorph's means

Each ordering counts by the share that it stands for at 300 K, among those that have the value.

| Ordering | Share | Holes' mass | Electrons' mass |
| --- | --- | --- | --- |
| F2-1 | 0.282 | 3.29 | 0.658 |
| F2-9 | 0.711 | 5.08 | 0.701 |
| Mean | 0.994 | 4.57 | 0.689 |

#### Limits

A mass's error bar is its largest change when a tenth of the k-points is left out of the fit. That covers the sampling alone, and not the functional or the model. Two of the holes' bands meet within 0.1 eV of the edge. The series rounds such a crossing, which can move the mass by more than its error bar. Spin–orbit coupling is left out of F2-1 and F2-9, though heavy elements make up much of a band edge in the run that relaxed the cell, so that side's mass is uncertain. No Boltzmann mobility of F2-1 is given for holes. The holes' conductivity mass is over 3 electron masses, so they would go only about an atomic spacing between collisions, and band transport doesn't describe them. No Boltzmann mobility of F2-1 is given for electrons. It would need the static permittivity and the elastic constants of this cell from DFT. Whether the crystal can be doped is a question for its defects.
